# Simulated properties of Na4Tl2Zn12Ag3Hg3Au36, polymorph S1779

The nominal charges in Na4Tl2Zn12Ag3Hg3Au36 are Na +1, Tl +1, Zn +2, Ag +1, Hg +1 and Au -1. A structure search gave the polymorphs and their orderings their names. “The learned potential” is the interatomic potential of that search. These logs supplement a report on the compound, whose other calculations supply the inputs that aren't derived here.

S1779, an ordered state, as relaxed in r²SCAN+rVV10 with no U, in fractional coordinates:
P1; a 9.320, b 10.778, c 11.742, α 66.4, β 72.9, γ 75.7
Na 0.608 0.000 0.368
Na 0.942 0.000 0.038
Na 0.945 0.996 0.539
Na 0.403 0.224 0.711
Tl 0.744 0.214 0.381
Tl 0.075 0.218 0.550
Zn 0.344 0.616 0.080
Zn 0.343 0.611 0.835
Zn 0.672 0.615 0.247
Zn 0.671 0.610 0.000
Zn 0.671 0.617 0.752
Zn 0.668 0.616 0.498
Zn 0.009 0.618 0.915
Zn 0.010 0.618 0.666
Zn 0.008 0.619 0.411
Zn 0.010 0.617 0.163
Zn 0.342 0.615 0.583
Zn 0.344 0.610 0.331
Ag 0.407 0.219 0.213
Ag 0.278 0.005 0.204
Ag 0.277 0.002 0.705
Hg 0.746 0.222 0.879
Hg 0.608 0.010 0.865
Hg 0.073 0.214 0.051
Au 0.149 0.790 0.190
Au 0.147 0.793 0.940
Au 0.207 0.438 0.303
Au 0.280 0.003 0.450
Au 0.204 0.438 0.057
Au 0.407 0.216 0.463
Au 0.477 0.789 0.356
Au 0.477 0.795 0.107
Au 0.532 0.438 0.475
Au 0.604 0.005 0.620
Au 0.536 0.434 0.224
Au 0.736 0.224 0.631
Au 0.476 0.790 0.859
Au 0.477 0.793 0.608
Au 0.535 0.432 0.977
Au 0.605 0.008 0.121
Au 0.535 0.440 0.725
Au 0.737 0.216 0.131
Au 0.810 0.787 0.025
Au 0.813 0.791 0.774
Au 0.872 0.441 0.137
Au 0.947 0.000 0.286
Au 0.874 0.442 0.888
Au 0.084 0.216 0.295
Au 0.811 0.787 0.525
Au 0.809 0.793 0.272
Au 0.867 0.449 0.638
Au 0.946 0.002 0.788
Au 0.869 0.446 0.386
Au 0.079 0.216 0.801
Au 0.150 0.789 0.691
Au 0.148 0.790 0.439
Au 0.205 0.437 0.808
Au 0.276 0.007 0.952
Au 0.201 0.443 0.557
Au 0.405 0.219 0.967
Na has 10 Au at 2.88–3.09 Å; Tl has 10 Au at 2.95–3.09 Å; Zn has 8 Au at 2.65–2.77 Å; Ag has 10 Au at 2.88–2.99 Å; Hg has 10 Au at 2.90–3.05 Å; Au–Au contacts of 2.86–3.13 Å.
By those neighbours, the Na polyhedra share corners, edges and faces with one another and form sheets; the Tl polyhedra share corners and faces with one another and form chains; the Zn polyhedra share edges and faces with one another and form sheets; the Ag polyhedra share corners, edges and faces with one another and form chains; the Hg polyhedra share corners, edges and faces with one another and form chains. All the bonds between cations and anions together form a three-dimensional network.

A calculation below may use another cell or other axes, or relax the structure again.

## Charges and bonding of Na4Tl2Zn12Ag3Hg3Au36 in polymorph S1779

It is one ordered structure, in space group P1.

Bader's analysis divides space at the surfaces across which the electron density has no gradient, so that each nucleus has a basin. The basins were found in the density of all electrons, rebuilt from the projector-augmented waves, with the weights of Yu and Trinkle in critic2. The smooth valence density was then added up in them, since a grid can't resolve the cusps at the nuclei.

The cell has 60 atoms, and these vectors in Å, which fix the axes x, y and z and all fractional coordinates: a₁ = (9.3201, -0.0084, -0.0075); a₂ = (2.6706, 10.4416, -0.0182); a₃ = (3.4731, 3.9757, 10.4880). The density is that of r²SCAN+rVV10 in VASP at 600 eV, on a 4×4×3 mesh of k-points, and is tabulated on a grid of 160×180×200 points.

```
       N       E                     dE             d eps       ncg     rms          rms(c)
DAV:   1    -0.221152839042E+04   -0.22115E+04   -0.22948E+01 48568   0.235E+01    0.202E+01
DAV:   2    -0.221086691954E+04    0.66147E+00   -0.31117E+00 51088   0.186E+01    0.156E+01
DAV:   3    -0.221087847563E+04   -0.11556E-01   -0.87619E-01 52656   0.900E+00    0.706E+00
DAV:   4    -0.221087467402E+04    0.38016E-02   -0.17106E-01 46544   0.610E+00    0.137E+00
DAV:   5    -0.221087394231E+04    0.73171E-03   -0.43231E-02 45648   0.297E+00    0.480E-01
DAV:   6    -0.221087489210E+04   -0.94979E-03   -0.17982E-02 51816   0.138E+00    0.279E-01
DAV:   7    -0.221087552899E+04   -0.63690E-03   -0.67655E-03 41728   0.106E+00    0.126E-01
DAV:   8    -0.221087545116E+04    0.77835E-04   -0.26646E-03 38632   0.721E-01    0.594E-02
DAV:   9    -0.221087557927E+04   -0.12811E-03   -0.13383E-03 29208   0.155E-01    0.800E-02
DAV:  10    -0.221087559141E+04   -0.12149E-04   -0.37967E-05 20728   0.460E-02
   1 F= -.22108756E+04 E0= -.22108335E+04  d E =-.841310E-01
```

This is critic2's table, with the atoms in order of atomic number. Volumes are in bohr³, each of 0.14818 Å³. The last column has the valence electrons in each basin, and the columns cp, ncp and mult, which label the sites, aren't used. Nor are Pop and Lap, the sums of the whole density and its Laplacian, which the cusps spoil.

```
* Integrated atomic properties
# Integrable properties 1 to 4
# Id   cp   ncp   Name  Z   mult     Volume            Pop             Lap          electrons
  1    1    1      Na   11  --   4.97096232E+01  1.02155453E+01 -1.45476771E+00  6.20228874E+00
  2    2    2      Na   11  --   4.96882148E+01  1.01572638E+01  2.25299024E+01  6.20022076E+00
  3    3    3      Na   11  --   5.05654257E+01  1.02799936E+01 -5.24661532E+00  6.20102289E+00
  4    4    4      Na   11  --   5.02835032E+01  1.01332927E+01  2.98679789E+00  6.20064108E+00
  5    5    5      Zn   30  --   7.32404458E+01  3.36559615E+01 -5.04478269E+00  1.13503947E+01
  6    6    6      Zn   30  --   7.35084607E+01  3.67285614E+01  2.39347133E+01  1.13555242E+01
  7    7    7      Zn   30  --   7.36977378E+01  2.82214586E+01 -1.47955245E+00  1.13513068E+01
  8    8    8      Zn   30  --   7.41939197E+01  2.95929272E+01  3.22322652E+00  1.13583400E+01
  9    9    9      Zn   30  --   7.37049466E+01  2.83480485E+01  1.04567283E+00  1.13501790E+01
  10   10   10     Zn   30  --   7.33237043E+01  2.88641762E+01 -9.87711887E-01  1.13422312E+01
  11   11   11     Zn   30  --   7.33663487E+01  2.86125647E+01  1.08137187E+00  1.13480668E+01
  12   12   12     Zn   30  --   7.29924633E+01  2.87555511E+01  1.18108206E+00  1.13410676E+01
  13   13   13     Zn   30  --   7.35209274E+01  2.84283402E+01 -5.87327786E-01  1.13474347E+01
  14   14   14     Zn   30  --   7.34094299E+01  2.83797462E+01 -1.93604945E+00  1.13451938E+01
  15   15   15     Zn   30  --   7.28455549E+01  2.82888588E+01 -2.31688819E+01  1.13447511E+01
  16   16   16     Zn   30  --   7.32424033E+01  3.34718197E+01  3.49084159E+00  1.13508098E+01
  17   17   17     Ag   47  --   1.10979623E+02  4.55412785E+01  1.84811511E+00  1.87953247E+01
  18   18   18     Ag   47  --   1.05794164E+02  4.53171931E+01  1.31897494E+00  1.87519825E+01
  19   19   19     Ag   47  --   1.11038667E+02  4.52378502E+01  9.48716009E+00  1.87990500E+01
  20   20   20     Au   79  --   1.32162853E+02  9.55097366E+01  7.20698365E+01  1.94009434E+01
  21   21   21     Au   79  --   1.31699464E+02  7.69023286E+01 -3.99426236E+01  1.93971570E+01
  22   22   22     Au   79  --   1.29017797E+02  7.83806390E+01 -3.32559633E+00  1.93695674E+01
  23   23   23     Au   79  --   1.38513794E+02  7.69906459E+01 -7.47894074E+00  1.92821068E+01
  24   24   24     Au   79  --   1.27776051E+02  7.63603079E+01 -6.04619656E+00  1.93526089E+01
  25   25   25     Au   79  --   1.42058165E+02  7.80357695E+01 -1.08247655E+01  1.93278984E+01
  26   26   26     Au   79  --   1.31225527E+02  7.75765327E+01 -6.90823333E+00  1.93994139E+01
  27   27   27     Au   79  --   1.27073298E+02  7.61161447E+01 -9.67262192E+00  1.93434156E+01
  28   28   28     Au   79  --   1.33946400E+02  9.53258958E+01  8.40605417E+01  1.94190889E+01
  29   29   29     Au   79  --   1.44164903E+02  7.79183989E+01  5.96711135E+00  1.93289450E+01
  30   30   30     Au   79  --   1.28987689E+02  8.02670359E+01 -2.02778086E+01  1.93837468E+01
  31   31   31     Au   79  --   1.42035850E+02  7.61886791E+01 -2.16788335E+01  1.93084603E+01
  32   32   32     Au   79  --   1.26784294E+02  7.95161702E+01  3.35632119E+01  1.93651878E+01
  33   33   33     Au   79  --   1.31694675E+02  7.54527357E+01 -1.51028636E+01  1.93929792E+01
  34   34   34     Au   79  --   1.27311993E+02  7.66974883E+01 -2.78671761E+01  1.93462984E+01
  35   35   35     Au   79  --   1.37820043E+02  7.73243402E+01 -1.42001037E+01  1.92622046E+01
  36   36   36     Au   79  --   1.33315296E+02  7.79209448E+01 -3.01042652E+01  1.94044891E+01
  37   37   37     Au   79  --   1.40200793E+02  8.89932005E+01  2.13504844E+01  1.92955167E+01
  38   38   38     Au   79  --   1.33012688E+02  7.63718750E+01 -2.23478952E+00  1.94068878E+01
  39   39   39     Au   79  --   1.32965920E+02  7.89816065E+01  1.19306547E+01  1.94041003E+01
  40   40   40     Au   79  --   1.29890641E+02  7.44426340E+01 -4.81688892E+00  1.93738383E+01
  41   41   41     Au   79  --   1.43398182E+02  7.83141481E+01 -1.28189274E+01  1.93175620E+01
  42   42   42     Au   79  --   1.28738709E+02  7.58124429E+01  3.54337866E+00  1.93574248E+01
  43   43   43     Au   79  --   1.36093412E+02  7.83201530E+01 -4.25631770E+01  1.92653478E+01
  44   44   44     Au   79  --   1.38302457E+02  7.65223347E+01 -3.12079559E+00  1.94480474E+01
  45   45   45     Au   79  --   1.37349684E+02  7.51603485E+01 -8.53043575E+00  1.94349570E+01
  46   46   46     Au   79  --   1.30157815E+02  7.62034270E+01  4.43902529E+00  1.93813658E+01
  47   47   47     Au   79  --   1.39222356E+02  7.54579427E+01 -1.24284271E+00  1.92789898E+01
  48   48   48     Au   79  --   1.31890038E+02  7.82593896E+01 -3.21789120E+00  1.94157903E+01
  49   49   49     Au   79  --   1.40352668E+02  7.72687783E+01 -2.56592704E+01  1.92950779E+01
  50   50   50     Au   79  --   1.32613631E+02  8.24463037E+01 -4.59791719E-01  1.94151570E+01
  51   51   51     Au   79  --   1.32251494E+02  7.85759084E+01 -3.46966438E+01  1.93997089E+01
  52   52   52     Au   79  --   1.32779410E+02  7.57775280E+01 -4.28364724E+00  1.93866251E+01
  53   53   53     Au   79  --   1.36930899E+02  7.61566052E+01 -2.81327712E+00  1.92542912E+01
  54   54   54     Au   79  --   1.34906854E+02  7.82457567E+01  2.57598526E+00  1.94323567E+01
  55   55   55     Au   79  --   1.33570599E+02  7.56166120E+01  5.91746606E+00  1.92095352E+01
  56   56   56     Hg   80  --   1.29388859E+02  7.98310420E+01 -2.12699331E+01  1.98552692E+01
  57   57   57     Hg   80  --   1.28441845E+02  7.92660083E+01  8.98907862E+00  1.98484109E+01
  58   58   58     Hg   80  --   1.28619099E+02  7.58716769E+01 -3.23039462E+01  1.98444683E+01
  59   59   59     Tl   81  --   1.36917223E+02  7.93979837E+01  1.91464959E+01  1.46456948E+01
  60   60   60     Tl   81  --   1.32546936E+02  9.56757542E+01  1.07686847E+02  1.46132354E+01
------------------------------------------------------------------------------------------------
  Sum                            6.89523587E+03  3.77768369E+03 -2.45705678E-11  1.00300000E+03
```

critic2 took 23.0 s, reading the grids included, with 16 threads (AMD EPYC).

The basins hold 1003.000 of the cell's 1003 valence electrons, and fill 1021.77 of its 1021.77 Å³. An atom's charge is the valence count that the calculation gives it, less the electrons N in its basin. Its radius is that of a sphere of the basin's volume.

| Site | Atoms | Fractional position | Valence | N | Charge (e) | Volume (Å³) | Radius (Å) |
| --- | --- | --- | --- | --- | --- | --- | --- |
| Na1 | 1 | 0.608 0.000 0.368 | 7 | 6.202 | +0.798 | 7.37 | 1.21 |
| Na2 | 1 | 0.942 0.000 0.038 | 7 | 6.200 | +0.800 | 7.36 | 1.21 |
| Na3 | 1 | 0.945 0.996 0.539 | 7 | 6.201 | +0.799 | 7.49 | 1.21 |
| Na4 | 1 | 0.403 0.224 0.711 | 7 | 6.201 | +0.799 | 7.45 | 1.21 |
| Tl1 | 1 | 0.744 0.214 0.381 | 15 | 14.646 | +0.354 | 20.29 | 1.69 |
| Tl2 | 1 | 0.075 0.218 0.550 | 15 | 14.613 | +0.387 | 19.64 | 1.67 |
| Zn1 | 1 | 0.344 0.616 0.080 | 12 | 11.350 | +0.650 | 10.85 | 1.37 |
| Zn2 | 1 | 0.343 0.611 0.835 | 12 | 11.355 | +0.645 | 10.89 | 1.38 |
| Zn3 | 1 | 0.672 0.615 0.247 | 12 | 11.351 | +0.649 | 10.92 | 1.38 |
| Zn4 | 1 | 0.671 0.610 0.000 | 12 | 11.358 | +0.642 | 10.99 | 1.38 |
| Zn5 | 1 | 0.671 0.617 0.752 | 12 | 11.350 | +0.650 | 10.92 | 1.38 |
| Zn6 | 1 | 0.668 0.616 0.498 | 12 | 11.342 | +0.658 | 10.87 | 1.37 |
| Zn7 | 1 | 0.009 0.618 0.915 | 12 | 11.348 | +0.652 | 10.87 | 1.37 |
| Zn8 | 1 | 0.010 0.618 0.666 | 12 | 11.341 | +0.659 | 10.82 | 1.37 |
| Zn9 | 1 | 0.008 0.619 0.411 | 12 | 11.347 | +0.653 | 10.89 | 1.38 |
| Zn10 | 1 | 0.010 0.617 0.163 | 12 | 11.345 | +0.655 | 10.88 | 1.37 |
| Zn11 | 1 | 0.342 0.615 0.583 | 12 | 11.345 | +0.655 | 10.79 | 1.37 |
| Zn12 | 1 | 0.344 0.610 0.331 | 12 | 11.351 | +0.649 | 10.85 | 1.37 |
| Ag1 | 1 | 0.407 0.219 0.213 | 19 | 18.795 | +0.205 | 16.45 | 1.58 |
| Ag2 | 1 | 0.278 0.005 0.204 | 19 | 18.752 | +0.248 | 15.68 | 1.55 |
| Ag3 | 1 | 0.277 0.002 0.705 | 19 | 18.799 | +0.201 | 16.45 | 1.58 |
| Hg1 | 1 | 0.746 0.222 0.879 | 20 | 19.855 | +0.145 | 19.17 | 1.66 |
| Hg2 | 1 | 0.608 0.010 0.865 | 20 | 19.848 | +0.152 | 19.03 | 1.66 |
| Hg3 | 1 | 0.073 0.214 0.051 | 20 | 19.845 | +0.155 | 19.06 | 1.66 |
| Au1 | 1 | 0.149 0.790 0.190 | 19 | 19.401 | -0.401 | 19.58 | 1.67 |
| Au2 | 1 | 0.147 0.793 0.940 | 19 | 19.397 | -0.397 | 19.52 | 1.67 |
| Au3 | 1 | 0.207 0.438 0.303 | 19 | 19.370 | -0.370 | 19.12 | 1.66 |
| Au4 | 1 | 0.280 0.003 0.450 | 19 | 19.282 | -0.282 | 20.53 | 1.70 |
| Au5 | 1 | 0.204 0.438 0.057 | 19 | 19.353 | -0.353 | 18.93 | 1.65 |
| Au6 | 1 | 0.407 0.216 0.463 | 19 | 19.328 | -0.328 | 21.05 | 1.71 |
| Au7 | 1 | 0.477 0.789 0.356 | 19 | 19.399 | -0.399 | 19.45 | 1.67 |
| Au8 | 1 | 0.477 0.795 0.107 | 19 | 19.343 | -0.343 | 18.83 | 1.65 |
| Au9 | 1 | 0.532 0.438 0.475 | 19 | 19.419 | -0.419 | 19.85 | 1.68 |
| Au10 | 1 | 0.604 0.005 0.620 | 19 | 19.329 | -0.329 | 21.36 | 1.72 |
| Au11 | 1 | 0.536 0.434 0.224 | 19 | 19.384 | -0.384 | 19.11 | 1.66 |
| Au12 | 1 | 0.736 0.224 0.631 | 19 | 19.308 | -0.308 | 21.05 | 1.71 |
| Au13 | 1 | 0.476 0.790 0.859 | 19 | 19.365 | -0.365 | 18.79 | 1.65 |
| Au14 | 1 | 0.477 0.793 0.608 | 19 | 19.393 | -0.393 | 19.52 | 1.67 |
| Au15 | 1 | 0.535 0.432 0.977 | 19 | 19.346 | -0.346 | 18.87 | 1.65 |
| Au16 | 1 | 0.605 0.008 0.121 | 19 | 19.262 | -0.262 | 20.42 | 1.70 |
| Au17 | 1 | 0.535 0.440 0.725 | 19 | 19.404 | -0.404 | 19.76 | 1.68 |
| Au18 | 1 | 0.737 0.216 0.131 | 19 | 19.296 | -0.296 | 20.78 | 1.71 |
| Au19 | 1 | 0.810 0.787 0.025 | 19 | 19.407 | -0.407 | 19.71 | 1.68 |
| Au20 | 1 | 0.813 0.791 0.774 | 19 | 19.404 | -0.404 | 19.70 | 1.68 |
| Au21 | 1 | 0.872 0.441 0.137 | 19 | 19.374 | -0.374 | 19.25 | 1.66 |
| Au22 | 1 | 0.947 0.000 0.286 | 19 | 19.318 | -0.318 | 21.25 | 1.72 |
| Au23 | 1 | 0.874 0.442 0.888 | 19 | 19.357 | -0.357 | 19.08 | 1.66 |
| Au24 | 1 | 0.084 0.216 0.295 | 19 | 19.265 | -0.265 | 20.17 | 1.69 |
| Au25 | 1 | 0.811 0.787 0.525 | 19 | 19.448 | -0.448 | 20.49 | 1.70 |
| Au26 | 1 | 0.809 0.793 0.272 | 19 | 19.435 | -0.435 | 20.35 | 1.69 |
| Au27 | 1 | 0.867 0.449 0.638 | 19 | 19.381 | -0.381 | 19.29 | 1.66 |
| Au28 | 1 | 0.946 0.002 0.788 | 19 | 19.279 | -0.279 | 20.63 | 1.70 |
| Au29 | 1 | 0.869 0.446 0.386 | 19 | 19.416 | -0.416 | 19.54 | 1.67 |
| Au30 | 1 | 0.079 0.216 0.801 | 19 | 19.295 | -0.295 | 20.80 | 1.71 |
| Au31 | 1 | 0.150 0.789 0.691 | 19 | 19.415 | -0.415 | 19.65 | 1.67 |
| Au32 | 1 | 0.148 0.790 0.439 | 19 | 19.400 | -0.400 | 19.60 | 1.67 |
| Au33 | 1 | 0.205 0.437 0.808 | 19 | 19.387 | -0.387 | 19.68 | 1.67 |
| Au34 | 1 | 0.276 0.007 0.952 | 19 | 19.254 | -0.254 | 20.29 | 1.69 |
| Au35 | 1 | 0.201 0.443 0.557 | 19 | 19.432 | -0.432 | 19.99 | 1.68 |
| Au36 | 1 | 0.405 0.219 0.967 | 19 | 19.209 | -0.209 | 19.79 | 1.68 |

For an error bar the charges were found again in r²SCAN with lighter settings: 500 eV, a 3×3×2 mesh, a grid of 128×150×162 points and no rVV10.

```
* Integrated atomic properties
# Integrable properties 1 to 4
# Id   cp   ncp   Name  Z   mult     Volume            Pop             Lap          electrons
  1    1    1      Na   11  --   4.98521560E+01  1.02345693E+01 -4.70976766E+00  6.20327847E+00
  2    2    2      Na   11  --   4.98237395E+01  1.01615951E+01  1.12386702E+01  6.20100681E+00
  3    3    3      Na   11  --   5.06968481E+01  1.01272723E+01 -1.67136919E+01  6.20187360E+00
  4    4    4      Na   11  --   5.04344854E+01  1.00728682E+01 -4.64995033E+00  6.20110709E+00
  5    5    5      Zn   30  --   7.30034948E+01  3.01032973E+01 -4.55344174E+00  1.13397848E+01
  6    6    6      Zn   30  --   7.32248977E+01  2.92101264E+01 -2.22887837E+00  1.13431191E+01
  7    7    7      Zn   30  --   7.34488531E+01  3.21328397E+01 -8.09935788E+00  1.13410824E+01
  8    8    8      Zn   30  --   7.38892696E+01  2.85102129E+01  5.65081798E+00  1.13450695E+01
  9    9    9      Zn   30  --   7.33742989E+01  2.84205489E+01  1.41992800E+00  1.13351519E+01
  10   10   10     Zn   30  --   7.30438422E+01  2.79514236E+01  6.42969656E+00  1.13303153E+01
  11   11   11     Zn   30  --   7.31164135E+01  3.00052232E+01 -5.51680829E+00  1.13375774E+01
  12   12   12     Zn   30  --   7.27102702E+01  2.89164452E+01  3.80810633E+00  1.13289188E+01
  13   13   13     Zn   30  --   7.32809267E+01  2.83758338E+01 -1.51909754E+00  1.13370593E+01
  14   14   14     Zn   30  --   7.30942314E+01  2.80628735E+01  2.13061918E+00  1.13313244E+01
  15   15   15     Zn   30  --   7.26402354E+01  2.79884614E+01  3.13606718E+00  1.13368158E+01
  16   16   16     Zn   30  --   7.28859186E+01  2.82310109E+01  3.13479973E+00  1.13349257E+01
  17   17   17     Ag   47  --   1.11273625E+02  4.53065428E+01 -8.80153712E+00  1.88028784E+01
  18   18   18     Ag   47  --   1.06138152E+02  4.51477575E+01 -2.99304766E+00  1.87607863E+01
  19   19   19     Ag   47  --   1.11331963E+02  4.50526123E+01 -1.46336266E+01  1.88077115E+01
  20   20   20     Au   79  --   1.32198011E+02  7.62895727E+01 -1.87996810E+00  1.94023195E+01
  21   21   21     Au   79  --   1.31653336E+02  8.15829889E+01 -1.56073582E+01  1.93961033E+01
  22   22   22     Au   79  --   1.29077140E+02  7.55121706E+01  1.54638842E+01  1.93707783E+01
  23   23   23     Au   79  --   1.38545166E+02  7.59720293E+01  1.11216126E+01  1.92829661E+01
  24   24   24     Au   79  --   1.27838740E+02  8.05829253E+01 -1.99090161E+01  1.93550564E+01
  25   25   25     Au   79  --   1.41928660E+02  7.86036585E+01  6.78016332E+00  1.93248249E+01
  26   26   26     Au   79  --   1.31280867E+02  8.30471826E+01 -2.31979543E+01  1.94042873E+01
  27   27   27     Au   79  --   1.27065739E+02  7.62160191E+01  1.72794621E+01  1.93426862E+01
  28   28   28     Au   79  --   1.34094230E+02  8.69683196E+01 -3.06248918E+01  1.94249868E+01
  29   29   29     Au   79  --   1.44272180E+02  7.35482047E+01  9.42120051E+00  1.93341657E+01
  30   30   30     Au   79  --   1.29129176E+02  7.47887425E+01  1.66575139E+01  1.93892361E+01
  31   31   31     Au   79  --   1.42108705E+02  7.68395523E+01  4.64969121E+01  1.93126440E+01
  32   32   32     Au   79  --   1.26902714E+02  7.76122157E+01 -1.27505121E+01  1.93702419E+01
  33   33   33     Au   79  --   1.31696555E+02  7.68762516E+01  2.05577502E+01  1.93926943E+01
  34   34   34     Au   79  --   1.27373674E+02  7.49350329E+01 -1.22117134E+01  1.93484631E+01
  35   35   35     Au   79  --   1.37905753E+02  7.33596780E+01 -1.15383352E+00  1.92668793E+01
  36   36   36     Au   79  --   1.33390927E+02  7.39130796E+01  2.83554547E+01  1.94079774E+01
  37   37   37     Au   79  --   1.40153589E+02  7.37483485E+01  2.58674368E+01  1.92996903E+01
  38   38   38     Au   79  --   1.33180110E+02  8.27157838E+01 -3.09139236E+01  1.94156753E+01
  39   39   39     Au   79  --   1.33046354E+02  7.76588723E+01  3.44995063E+01  1.94084525E+01
  40   40   40     Au   79  --   1.29976333E+02  7.65442111E+01  7.08901800E+00  1.93767919E+01
  41   41   41     Au   79  --   1.43554111E+02  7.60545665E+01  1.59242509E+00  1.93231463E+01
  42   42   42     Au   79  --   1.28835188E+02  8.45599655E+01 -3.43302125E+01  1.93604142E+01
  43   43   43     Au   79  --   1.36136251E+02  7.62089086E+01  1.41915235E+01  1.92716739E+01
  44   44   44     Au   79  --   1.38409036E+02  9.04366225E+01 -1.80185109E+01  1.94544590E+01
  45   45   45     Au   79  --   1.37419740E+02  7.85333707E+01  1.64948346E+01  1.94396159E+01
  46   46   46     Au   79  --   1.30276596E+02  7.50615637E+01  1.69392403E+01  1.93850657E+01
  47   47   47     Au   79  --   1.39270555E+02  8.12920389E+01  2.45178542E+00  1.92821030E+01
  48   48   48     Au   79  --   1.32032895E+02  7.45978344E+01  4.58848859E+00  1.94202268E+01
  49   49   49     Au   79  --   1.40427648E+02  8.00454230E+01  3.24323591E+00  1.93017704E+01
  50   50   50     Au   79  --   1.32684332E+02  7.75305066E+01  1.02196855E+01  1.94188665E+01
  51   51   51     Au   79  --   1.32212405E+02  7.65592441E+01  3.04171336E+00  1.93993152E+01
  52   52   52     Au   79  --   1.32839680E+02  7.62097495E+01  7.75036986E+00  1.93892055E+01
  53   53   53     Au   79  --   1.36895570E+02  7.49628708E+01  8.79442011E+00  1.92550345E+01
  54   54   54     Au   79  --   1.34967788E+02  7.41539937E+01 -1.17025411E+00  1.94341251E+01
  55   55   55     Au   79  --   1.33377582E+02  7.47448794E+01  3.57892884E+00  1.92033801E+01
  56   56   56     Hg   80  --   1.29482299E+02  7.28421648E+01 -1.21039821E+01  1.98604508E+01
  57   57   57     Hg   80  --   1.28539448E+02  7.66640861E+01 -8.07265420E+00  1.98529453E+01
  58   58   58     Hg   80  --   1.28745062E+02  7.58792562E+01  2.10291774E+00  1.98529013E+01
  59   59   59     Tl   81  --   1.36714138E+02  8.77036413E+01 -5.46626484E+01  1.46409454E+01
  60   60   60     Tl   81  --   1.32333965E+02  7.50050508E+01 -2.05015503E+01  1.46076476E+01
------------------------------------------------------------------------------------------------
  Sum                            6.89523587E+03  3.71037209E+03 -5.26050314E-11  1.00300000E+03
```

critic2 took 10.1 s, reading the grids included, with 16 threads (AMD EPYC).

The error bar is the size of the change in each element's mean. It covers the settings, but neither the functional nor the choice of how to divide space.

| Element | First run (e) | Lighter settings (e) | ± |
| --- | --- | --- | --- |
| Na | +0.799 | +0.798 | 0.001 |
| Tl | +0.371 | +0.376 | 0.005 |
| Zn | +0.651 | +0.663 | 0.012 |
| Ag | +0.218 | +0.210 | 0.008 |
| Hg | +0.151 | +0.145 | 0.006 |
| Au | -0.357 | -0.360 | 0.003 |

Hirshfeld's rule divides space otherwise. It shares the density at each point among the atoms in proportion to their free, neutral densities, and usually gives smaller charges. Here it was applied to the smooth valence density of the first run.

```
* Integrated atomic properties
# Integrable properties 1 to 4
# Id   cp   ncp   Name  Z   mult     Volume            Pop             Lap          electrons
  1    1    1      Na   11  --   7.98745797E+01  1.10374743E+01  1.72914663E+00  7.01162820E+00
  2    2    2      Na   11  --   8.00797521E+01  1.09902392E+01  1.83308137E+00  7.02243518E+00
  3    3    3      Na   11  --   8.12855482E+01  1.10969137E+01  1.69083008E+00  7.00303529E+00
  4    4    4      Na   11  --   8.11410492E+01  1.09648177E+01  1.81775906E+00  7.02147707E+00
  5    5    5      Zn   30  --   8.89524303E+01  3.42540429E+01  9.44533817E-01  1.19483781E+01
  6    6    6      Zn   30  --   8.90821465E+01  3.73211985E+01  9.04825808E-01  1.19480525E+01
  7    7    7      Zn   30  --   8.94926928E+01  2.88157958E+01  9.74515709E-01  1.19456363E+01
  8    8    8      Zn   30  --   8.99679273E+01  3.01847365E+01  9.73917246E-01  1.19500791E+01
  9    9    9      Zn   30  --   8.96009557E+01  2.89466259E+01  9.92529396E-01  1.19487542E+01
  10   10   10     Zn   30  --   8.94764037E+01  2.94648039E+01  9.66215089E-01  1.19429840E+01
  11   11   11     Zn   30  --   8.92339277E+01  2.92132045E+01  9.91331536E-01  1.19486430E+01
  12   12   12     Zn   30  --   8.92309205E+01  2.93609881E+01  9.68341988E-01  1.19466030E+01
  13   13   13     Zn   30  --   8.93643594E+01  2.90247076E+01  9.78300531E-01  1.19438384E+01
  14   14   14     Zn   30  --   8.95754041E+01  2.89803838E+01  9.71974940E-01  1.19459206E+01
  15   15   15     Zn   30  --   8.88140614E+01  2.88897630E+01  9.76951745E-01  1.19457480E+01
  16   16   16     Zn   30  --   8.89148683E+01  3.40675808E+01  9.49189110E-01  1.19465552E+01
  17   17   17     Ag   47  --   1.16521315E+02  4.57282112E+01  2.40255457E-01  1.89765722E+01
  18   18   18     Ag   47  --   1.12952059E+02  4.55438049E+01  3.01017986E-01  1.89727295E+01
  19   19   19     Ag   47  --   1.16657516E+02  4.54102449E+01  1.36430482E-01  1.89639235E+01
  20   20   20     Au   79  --   1.21345112E+02  9.51250025E+01 -7.14284353E-01  1.90176880E+01
  21   21   21     Au   79  --   1.20976832E+02  7.65219999E+01 -6.33090076E-01  1.90183781E+01
  22   22   22     Au   79  --   1.19433924E+02  7.80227675E+01 -6.26336999E-01  1.90116690E+01
  23   23   23     Au   79  --   1.29542993E+02  7.67368800E+01 -5.25176420E-01  1.90308172E+01
  24   24   24     Au   79  --   1.18862213E+02  7.60264517E+01 -5.45795257E-01  1.90195049E+01
  25   25   25     Au   79  --   1.31272857E+02  7.77399394E+01 -6.33186604E-01  1.90329233E+01
  26   26   26     Au   79  --   1.20667924E+02  7.71902497E+01 -6.59379392E-01  1.90147100E+01
  27   27   27     Au   79  --   1.18310312E+02  7.57899006E+01 -5.26541001E-01  1.90179738E+01
  28   28   28     Au   79  --   1.22429226E+02  9.49217294E+01 -7.96439797E-01  1.90152384E+01
  29   29   29     Au   79  --   1.32903039E+02  7.76247169E+01 -6.28092484E-01  1.90375220E+01
  30   30   30     Au   79  --   1.19149223E+02  7.98959284E+01 -6.60231050E-01  1.90125775E+01
  31   31   31     Au   79  --   1.31754249E+02  7.59168497E+01 -6.08300322E-01  1.90365843E+01
  32   32   32     Au   79  --   1.17719308E+02  7.91643933E+01 -5.79141124E-01  1.90143625E+01
  33   33   33     Au   79  --   1.20925085E+02  7.50730539E+01 -6.43521276E-01  1.90148689E+01
  34   34   34     Au   79  --   1.18594547E+02  7.63698277E+01 -5.32351634E-01  1.90194296E+01
  35   35   35     Au   79  --   1.29875093E+02  7.71052607E+01 -4.23387839E-01  1.90462585E+01
  36   36   36     Au   79  --   1.22543574E+02  7.75420165E+01 -6.46208257E-01  1.90265744E+01
  37   37   37     Au   79  --   1.30588982E+02  8.87387545E+01 -5.62430139E-01  1.90425504E+01
  38   38   38     Au   79  --   1.22156105E+02  7.59869659E+01 -6.61934340E-01  1.90230446E+01
  39   39   39     Au   79  --   1.21955801E+02  7.85980974E+01 -6.69849160E-01  1.90217656E+01
  40   40   40     Au   79  --   1.20287215E+02  7.40865723E+01 -6.28392937E-01  1.90173422E+01
  41   41   41     Au   79  --   1.32891180E+02  7.80284389E+01 -6.21486663E-01  1.90340306E+01
  42   42   42     Au   79  --   1.19768989E+02  7.54757887E+01 -5.67443823E-01  1.90212046E+01
  43   43   43     Au   79  --   1.27782549E+02  7.80845019E+01 -5.17748990E-01  1.90301250E+01
  44   44   44     Au   79  --   1.25278471E+02  7.60915205E+01 -7.78240970E-01  1.90191055E+01
  45   45   45     Au   79  --   1.24849786E+02  7.47455258E+01 -7.37624319E-01  1.90220182E+01
  46   46   46     Au   79  --   1.20352581E+02  7.58372536E+01 -6.42558202E-01  1.90148272E+01
  47   47   47     Au   79  --   1.30644539E+02  7.52149620E+01 -5.19345159E-01  1.90375310E+01
  48   48   48     Au   79  --   1.21003059E+02  7.78563608E+01 -7.47832131E-01  1.90114982E+01
  49   49   49     Au   79  --   1.31119271E+02  7.70170329E+01 -5.24509141E-01  1.90447838E+01
  50   50   50     Au   79  --   1.21305923E+02  8.20454265E+01 -6.98834664E-01  1.90159178E+01
  51   51   51     Au   79  --   1.21234098E+02  7.81891217E+01 -6.60782279E-01  1.90144681E+01
  52   52   52     Au   79  --   1.22325546E+02  7.54138556E+01 -6.23807321E-01  1.90239829E+01
  53   53   53     Au   79  --   1.29055868E+02  7.59440405E+01 -4.12144097E-01  1.90446828E+01
  54   54   54     Au   79  --   1.22994681E+02  7.78316333E+01 -7.52610157E-01  1.90181993E+01
  55   55   55     Au   79  --   1.27580972E+02  7.54472844E+01 -3.23152541E-01  1.90424869E+01
  56   56   56     Hg   80  --   1.30942419E+02  7.98821646E+01  4.90484765E-02  1.99061239E+01
  57   57   57     Hg   80  --   1.30261526E+02  7.93196141E+01  4.29511907E-02  1.99018139E+01
  58   58   58     Hg   80  --   1.30501732E+02  7.59268138E+01  6.41449420E-02  1.98997386E+01
  59   59   59     Tl   81  --   1.48748097E+02  7.97725831E+01  1.24008004E+00  1.50346460E+01
  60   60   60     Tl   81  --   1.45083055E+02  9.60868674E+01  1.29481828E+00  1.50380404E+01
------------------------------------------------------------------------------------------------
  Sum                            6.89523587E+03  3.77768369E+03 -8.87825236E-09  1.00300000E+03
```

critic2 took 49.0 s, reading the grids included, with 16 threads (AMD EPYC).

| Element | Valence | Mean N | Hirshfeld charge (e) | Bader charge (e) |
| --- | --- | --- | --- | --- |
| Na | 7 | 7.015 | -0.015 | +0.799 |
| Tl | 15 | 15.036 | -0.036 | +0.371 |
| Zn | 12 | 11.947 | +0.053 | +0.651 |
| Ag | 19 | 18.971 | +0.029 | +0.218 |
| Hg | 20 | 19.903 | +0.097 | +0.151 |
| Au | 19 | 19.025 | -0.025 | -0.357 |

The nominal charges are oxidation states that were assumed with the composition, and not calculated, so they need not be this structure's. Against them the mean Bader charges are Na +0.80 for +1 (80%), Tl +0.37 for +1 (37%), Zn +0.65 for +2 (33%), Ag +0.22 for +1 (22%), Hg +0.15 for +1 (15%) and Au -0.36 for -1 (36%).

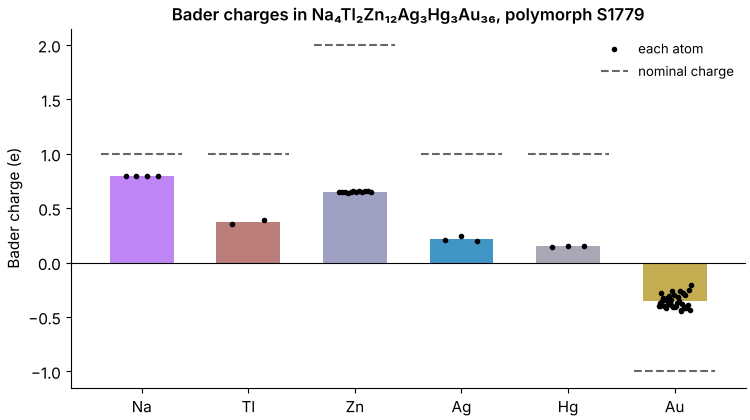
The Bader charge of each atom (dots) and each element's mean (bars), with the assumed nominal charges (dashed).

Neighbours are pairs with no third atom in the sphere that they span, and within 1.2 times either atom's nearest distance, with each distance scaled by the two covalent radii. A contact with under a fifth of the density of the densest one between the same elements is left out, as is one whose line dips twice. Along each pair's straight line the density of all electrons was interpolated, and its least value found. That lies close to the bond critical point of an unbent bond. It is low where closed shells touch, and higher where electrons are shared. Its place divides the distance into two radii.

| Pair | Distance (Å) | In the cell | Least density (e/Å³) | First radius (Å) | Second radius (Å) |
| --- | --- | --- | --- | --- | --- |
| Zn12–Au9 | 2.652 | 1 | 0.303 | 1.17 | 1.49 |
| Zn6–Au7 | 2.655 | 1 | 0.301 | 1.19 | 1.46 |
| Zn8–Au31 | 2.656 | 1 | 0.300 | 1.20 | 1.46 |
| Zn9–Au29 | 2.657 | 1 | 0.299 | 1.20 | 1.46 |
| Zn12–Au3 | 2.658 | 1 | 0.300 | 1.17 | 1.49 |
| Zn5–Au20 | 2.667 | 1 | 0.295 | 1.17 | 1.49 |
| Zn3–Au29 | 2.668 | 1 | 0.294 | 1.17 | 1.49 |
| Zn6–Au27 | 2.669 | 1 | 0.293 | 1.17 | 1.49 |
| Zn8–Au27 | 2.670 | 1 | 0.294 | 1.17 | 1.50 |
| Zn4–Au21 | 2.675 | 1 | 0.291 | 1.18 | 1.50 |
| Zn6–Au9 | 2.675 | 1 | 0.289 | 1.18 | 1.50 |
| Zn9–Au32 | 2.675 | 1 | 0.291 | 1.18 | 1.50 |
| Zn11–Au17 | 2.675 | 1 | 0.290 | 1.20 | 1.47 |
| Zn11–Au35 | 2.675 | 1 | 0.289 | 1.20 | 1.47 |
| Zn4–Au15 | 2.676 | 1 | 0.291 | 1.18 | 1.50 |
| Zn7–Au2 | 2.677 | 1 | 0.290 | 1.18 | 1.50 |
| Zn10–Au19 | 2.677 | 1 | 0.289 | 1.20 | 1.47 |
| Zn1–Au13 | 2.678 | 1 | 0.291 | 1.18 | 1.50 |
| Zn6–Au25 | 2.678 | 1 | 0.283 | 1.21 | 1.47 |
| Zn2–Au13 | 2.679 | 1 | 0.289 | 1.18 | 1.50 |
| Zn10–Au1 | 2.679 | 1 | 0.288 | 1.21 | 1.47 |
| Zn7–Au23 | 2.680 | 1 | 0.289 | 1.21 | 1.47 |
| Zn12–Au7 | 2.680 | 1 | 0.283 | 1.21 | 1.47 |
| Zn2–Au15 | 2.681 | 1 | 0.287 | 1.18 | 1.50 |
| Zn2–Au33 | 2.682 | 1 | 0.288 | 1.18 | 1.50 |
| Zn5–Au13 | 2.682 | 1 | 0.289 | 1.18 | 1.50 |
| Zn7–Au20 | 2.682 | 1 | 0.286 | 1.18 | 1.50 |
| Zn11–Au14 | 2.684 | 1 | 0.287 | 1.18 | 1.50 |
| Zn2–Au17 | 2.686 | 1 | 0.286 | 1.18 | 1.50 |
| Zn9–Au26 | 2.686 | 1 | 0.285 | 1.18 | 1.50 |
| Zn3–Au19 | 2.688 | 1 | 0.285 | 1.18 | 1.51 |
| Zn9–Au1 | 2.688 | 1 | 0.284 | 1.18 | 1.51 |
| Zn11–Au32 | 2.688 | 1 | 0.285 | 1.18 | 1.51 |
| Zn3–Au8 | 2.689 | 1 | 0.284 | 1.18 | 1.51 |
| Zn11–Au31 | 2.689 | 1 | 0.284 | 1.18 | 1.51 |
| Zn12–Au1 | 2.689 | 1 | 0.279 | 1.21 | 1.48 |
| Zn8–Au25 | 2.691 | 1 | 0.277 | 1.21 | 1.48 |
| Zn10–Au21 | 2.692 | 1 | 0.281 | 1.18 | 1.51 |
| Zn1–Au2 | 2.694 | 1 | 0.282 | 1.19 | 1.51 |
| Zn7–Au19 | 2.694 | 1 | 0.281 | 1.19 | 1.51 |
| Zn2–Au5 | 2.695 | 1 | 0.281 | 1.19 | 1.51 |
| Zn1–Au5 | 2.696 | 1 | 0.279 | 1.21 | 1.48 |
| Zn2–Au31 | 2.696 | 1 | 0.276 | 1.21 | 1.48 |
| Zn12–Au11 | 2.696 | 1 | 0.281 | 1.21 | 1.48 |
| Zn1–Au8 | 2.697 | 1 | 0.281 | 1.19 | 1.51 |
| Zn4–Au13 | 2.697 | 1 | 0.281 | 1.21 | 1.48 |
| Zn5–Au14 | 2.698 | 1 | 0.280 | 1.19 | 1.51 |
| Zn8–Au35 | 2.699 | 1 | 0.277 | 1.19 | 1.51 |
| Zn10–Au3 | 2.699 | 1 | 0.279 | 1.19 | 1.51 |
| Zn5–Au23 | 2.700 | 1 | 0.278 | 1.22 | 1.49 |
| Zn3–Au11 | 2.701 | 1 | 0.277 | 1.22 | 1.49 |
| Zn5–Au27 | 2.701 | 1 | 0.279 | 1.19 | 1.51 |
| Zn8–Au20 | 2.701 | 1 | 0.278 | 1.22 | 1.49 |
| Zn9–Au25 | 2.701 | 1 | 0.276 | 1.19 | 1.51 |
| Zn1–Au11 | 2.702 | 1 | 0.277 | 1.22 | 1.49 |
| Zn3–Au26 | 2.702 | 1 | 0.277 | 1.19 | 1.51 |
| Zn7–Au31 | 2.702 | 1 | 0.278 | 1.19 | 1.51 |
| Zn10–Au29 | 2.702 | 1 | 0.279 | 1.19 | 1.51 |
| Zn9–Au35 | 2.703 | 1 | 0.272 | 1.22 | 1.49 |
| Zn3–Au7 | 2.704 | 1 | 0.278 | 1.19 | 1.51 |
| Zn4–Au11 | 2.704 | 1 | 0.277 | 1.19 | 1.51 |
| Zn8–Au33 | 2.704 | 1 | 0.277 | 1.19 | 1.51 |
| Zn10–Au2 | 2.704 | 1 | 0.278 | 1.22 | 1.49 |
| Zn7–Au5 | 2.705 | 1 | 0.275 | 1.22 | 1.49 |
| Zn8–Au23 | 2.705 | 1 | 0.276 | 1.19 | 1.51 |
| Zn4–Au19 | 2.706 | 1 | 0.271 | 1.22 | 1.49 |
| Zn11–Au9 | 2.706 | 1 | 0.276 | 1.22 | 1.49 |
| Zn4–Au23 | 2.707 | 1 | 0.276 | 1.19 | 1.52 |
| Zn12–Au35 | 2.708 | 1 | 0.274 | 1.19 | 1.52 |
| Zn1–Au1 | 2.711 | 1 | 0.273 | 1.19 | 1.52 |
| Zn5–Au17 | 2.711 | 1 | 0.269 | 1.22 | 1.49 |
| Zn1–Au3 | 2.712 | 1 | 0.273 | 1.22 | 1.49 |
| Zn7–Au21 | 2.712 | 1 | 0.273 | 1.22 | 1.49 |
| Zn11–Au7 | 2.715 | 1 | 0.272 | 1.19 | 1.52 |
| Zn8–Au32 | 2.718 | 1 | 0.271 | 1.22 | 1.49 |
| Zn5–Au25 | 2.719 | 1 | 0.268 | 1.20 | 1.52 |
| Zn6–Au29 | 2.719 | 1 | 0.269 | 1.20 | 1.52 |
| Zn9–Au27 | 2.719 | 1 | 0.271 | 1.20 | 1.52 |
| Zn10–Au5 | 2.719 | 1 | 0.270 | 1.20 | 1.52 |
| Zn6–Au17 | 2.721 | 1 | 0.268 | 1.20 | 1.52 |
| Zn6–Au14 | 2.722 | 1 | 0.269 | 1.22 | 1.50 |
| Zn3–Au21 | 2.729 | 1 | 0.266 | 1.23 | 1.50 |
| Zn11–Au33 | 2.730 | 1 | 0.264 | 1.23 | 1.50 |
| Zn1–Au15 | 2.735 | 1 | 0.263 | 1.23 | 1.50 |
| Zn10–Au26 | 2.744 | 1 | 0.255 | 1.23 | 1.51 |
| Zn12–Au8 | 2.745 | 1 | 0.259 | 1.24 | 1.51 |
| Zn12–Au32 | 2.746 | 1 | 0.255 | 1.24 | 1.51 |
| Zn2–Au2 | 2.747 | 1 | 0.254 | 1.24 | 1.51 |
| Zn6–Au26 | 2.748 | 1 | 0.253 | 1.24 | 1.51 |
| Zn7–Au33 | 2.748 | 1 | 0.254 | 1.24 | 1.51 |
| Zn2–Au14 | 2.754 | 1 | 0.252 | 1.24 | 1.51 |
| Zn3–Au9 | 2.756 | 1 | 0.251 | 1.24 | 1.52 |
| Zn5–Au15 | 2.761 | 1 | 0.251 | 1.24 | 1.52 |
| Zn9–Au3 | 2.761 | 1 | 0.252 | 1.24 | 1.52 |
| Zn4–Au8 | 2.770 | 1 | 0.249 | 1.25 | 1.52 |
| Zn4–Au20 | 2.773 | 1 | 0.243 | 1.25 | 1.53 |
| Au16–Au18 | 2.860 | 1 | 0.308 | 1.43 | 1.43 |
| Au30–Au34 | 2.875 | 1 | 0.299 | 1.44 | 1.44 |
| Au10–Au14 | 2.885 | 1 | 0.287 | 1.44 | 1.44 |
| Au3–Au5 | 2.893 | 1 | 0.289 | 1.45 | 1.45 |
| Au4–Au6 | 2.897 | 1 | 0.286 | 1.45 | 1.45 |
| Au2–Au28 | 2.903 | 1 | 0.277 | 1.45 | 1.45 |
| Au7–Au8 | 2.903 | 1 | 0.284 | 1.45 | 1.45 |
| Au34–Au36 | 2.906 | 1 | 0.279 | 1.45 | 1.45 |
| Au15–Au36 | 2.909 | 1 | 0.270 | 1.45 | 1.45 |
| Au24–Au4 | 2.909 | 1 | 0.280 | 1.45 | 1.45 |
| Au22–Au26 | 2.912 | 1 | 0.277 | 1.46 | 1.46 |
| Au21–Au23 | 2.913 | 1 | 0.280 | 1.46 | 1.46 |
| Au22–Au32 | 2.914 | 1 | 0.272 | 1.46 | 1.46 |
| Au16–Au8 | 2.916 | 1 | 0.267 | 1.46 | 1.46 |
| Au10–Au6 | 2.918 | 1 | 0.280 | 1.46 | 1.46 |
| Au11–Au15 | 2.918 | 1 | 0.278 | 1.46 | 1.46 |
| Au14–Au31 | 2.920 | 1 | 0.277 | 1.46 | 1.46 |
| Au1–Au32 | 2.921 | 1 | 0.277 | 1.46 | 1.46 |
| Au2–Au34 | 2.921 | 1 | 0.269 | 1.46 | 1.46 |
| Au19–Au26 | 2.923 | 1 | 0.280 | 1.46 | 1.46 |
| Au20–Au28 | 2.923 | 1 | 0.268 | 1.46 | 1.46 |
| Au32–Au4 | 2.924 | 1 | 0.267 | 1.46 | 1.46 |
| Au11–Au3 | 2.925 | 1 | 0.274 | 1.46 | 1.46 |
| Au14–Au4 | 2.925 | 1 | 0.267 | 1.46 | 1.46 |
| Au16–Au36 | 2.925 | 1 | 0.267 | 1.46 | 1.46 |
| Au1–Au2 | 2.926 | 1 | 0.278 | 1.46 | 1.46 |
| Au19–Au20 | 2.926 | 1 | 0.274 | 1.46 | 1.46 |
| Au1–Au8 | 2.927 | 1 | 0.273 | 1.46 | 1.46 |
| Au32–Au7 | 2.930 | 1 | 0.272 | 1.47 | 1.47 |
| Au33–Au35 | 2.932 | 1 | 0.274 | 1.47 | 1.47 |
| Au2–Au31 | 2.933 | 1 | 0.271 | 1.47 | 1.47 |
| Au13–Au8 | 2.933 | 1 | 0.270 | 1.47 | 1.47 |
| Au13–Au2 | 2.933 | 1 | 0.270 | 1.47 | 1.47 |
| Au15–Au17 | 2.933 | 1 | 0.271 | 1.47 | 1.47 |
| Au23–Au27 | 2.933 | 1 | 0.271 | 1.47 | 1.47 |
| Au33–Au5 | 2.933 | 1 | 0.270 | 1.47 | 1.47 |
| Au13–Au14 | 2.934 | 1 | 0.270 | 1.47 | 1.47 |
| Au1–Au22 | 2.936 | 1 | 0.260 | 1.47 | 1.47 |
| Au21–Au29 | 2.936 | 1 | 0.271 | 1.47 | 1.47 |
| Au17–Au9 | 2.938 | 1 | 0.273 | 1.47 | 1.47 |
| Au34–Au8 | 2.938 | 1 | 0.257 | 1.47 | 1.47 |
| Au16–Au26 | 2.942 | 1 | 0.262 | 1.47 | 1.47 |
| Au25–Au26 | 2.942 | 1 | 0.271 | 1.47 | 1.47 |
| Au15–Au5 | 2.943 | 1 | 0.265 | 1.47 | 1.47 |
| Au17–Au33 | 2.943 | 1 | 0.270 | 1.47 | 1.47 |
| Au23–Au33 | 2.943 | 1 | 0.265 | 1.47 | 1.47 |
| Au30–Au33 | 2.943 | 1 | 0.258 | 1.47 | 1.47 |
| Au4–Au7 | 2.945 | 1 | 0.257 | 1.47 | 1.47 |
| Au24–Au3 | 2.945 | 1 | 0.255 | 1.47 | 1.47 |
| Au28–Au30 | 2.945 | 1 | 0.263 | 1.47 | 1.47 |
| Au35–Au9 | 2.945 | 1 | 0.270 | 1.47 | 1.47 |
| Au15–Au18 | 2.946 | 1 | 0.252 | 1.47 | 1.47 |
| Au20–Au25 | 2.953 | 1 | 0.268 | 1.48 | 1.48 |
| Au19–Au8 | 2.954 | 1 | 0.261 | 1.48 | 1.48 |
| Au11–Au9 | 2.955 | 1 | 0.262 | 1.48 | 1.48 |
| Au21–Au5 | 2.957 | 1 | 0.260 | 1.48 | 1.48 |
| Au27–Au29 | 2.962 | 1 | 0.259 | 1.48 | 1.48 |
| Au31–Au32 | 2.963 | 1 | 0.262 | 1.48 | 1.48 |
| Au12–Au17 | 2.964 | 1 | 0.246 | 1.48 | 1.48 |
| Au22–Au24 | 2.965 | 1 | 0.254 | 1.48 | 1.48 |
| Au12–Au9 | 2.966 | 1 | 0.249 | 1.48 | 1.48 |
| Au14–Au25 | 2.966 | 1 | 0.260 | 1.48 | 1.48 |
| Au26–Au7 | 2.967 | 1 | 0.259 | 1.48 | 1.48 |
| Au27–Au35 | 2.967 | 1 | 0.258 | 1.48 | 1.48 |
| Au28–Au31 | 2.969 | 1 | 0.247 | 1.48 | 1.48 |
| Au10–Au13 | 2.970 | 1 | 0.243 | 1.49 | 1.49 |
| Au14–Au7 | 2.973 | 1 | 0.258 | 1.49 | 1.49 |
| Au13–Au34 | 2.975 | 1 | 0.240 | 1.49 | 1.49 |
| Au17–Au27 | 2.975 | 1 | 0.253 | 1.49 | 1.49 |
| Au33–Au36 | 2.978 | 1 | 0.242 | 1.49 | 1.49 |
| Au36–Au5 | 2.979 | 1 | 0.239 | 1.49 | 1.49 |
| Au1–Au34 | 2.980 | 1 | 0.239 | 1.49 | 1.49 |
| Au6–Au9 | 2.982 | 1 | 0.241 | 1.49 | 1.49 |
| Au10–Au20 | 2.982 | 1 | 0.241 | 1.49 | 1.49 |
| Au16–Au7 | 2.982 | 1 | 0.242 | 1.49 | 1.49 |
| Au10–Au12 | 2.983 | 1 | 0.249 | 1.49 | 1.49 |
| Au24–Au5 | 2.983 | 1 | 0.235 | 1.49 | 1.49 |
| Au3–Au35 | 2.985 | 1 | 0.249 | 1.49 | 1.49 |
| Au19–Au28 | 2.988 | 1 | 0.238 | 1.49 | 1.49 |
| Au22–Au25 | 2.989 | 1 | 0.242 | 1.49 | 1.49 |
| Au11–Au18 | 2.990 | 1 | 0.233 | 1.50 | 1.50 |
| Au29–Au3 | 2.996 | 1 | 0.244 | 1.50 | 1.50 |
| Au31–Au4 | 2.997 | 1 | 0.234 | 1.50 | 1.50 |
| Au13–Au20 | 2.998 | 1 | 0.243 | 1.50 | 1.50 |
| Au20–Au31 | 2.999 | 1 | 0.248 | 1.50 | 1.50 |
| Au11–Au6 | 3.000 | 1 | 0.231 | 1.50 | 1.50 |
| Au11–Au21 | 3.002 | 1 | 0.243 | 1.50 | 1.50 |
| Au3–Au6 | 3.005 | 1 | 0.229 | 1.50 | 1.50 |
| Au25–Au32 | 3.007 | 1 | 0.244 | 1.50 | 1.50 |
| Au12–Au27 | 3.008 | 1 | 0.227 | 1.50 | 1.50 |
| Au19–Au2 | 3.009 | 1 | 0.244 | 1.50 | 1.50 |
| Au18–Au22 | 3.010 | 1 | 0.238 | 1.50 | 1.50 |
| Au10–Au25 | 3.012 | 1 | 0.229 | 1.51 | 1.51 |
| Au29–Au9 | 3.018 | 1 | 0.236 | 1.51 | 1.51 |
| Au1–Au26 | 3.025 | 1 | 0.237 | 1.51 | 1.51 |
| Au15–Au23 | 3.028 | 1 | 0.231 | 1.51 | 1.51 |
| Au16–Au19 | 3.029 | 1 | 0.222 | 1.51 | 1.51 |
| Au23–Au30 | 3.029 | 1 | 0.218 | 1.51 | 1.51 |
| Au17–Au36 | 3.031 | 1 | 0.221 | 1.52 | 1.52 |
| Au18–Au21 | 3.031 | 1 | 0.218 | 1.52 | 1.52 |
| Au12–Au28 | 3.042 | 1 | 0.222 | 1.52 | 1.52 |
| Au30–Au35 | 3.059 | 1 | 0.211 | 1.53 | 1.53 |
| Au21–Au24 | 3.067 | 1 | 0.205 | 1.53 | 1.53 |
| Au12–Au29 | 3.068 | 1 | 0.206 | 1.53 | 1.53 |
| Au35–Au6 | 3.080 | 1 | 0.202 | 1.54 | 1.54 |
| Au18–Au23 | 3.082 | 1 | 0.195 | 1.54 | 1.54 |
| Au24–Au29 | 3.113 | 1 | 0.190 | 1.56 | 1.56 |
| Au27–Au30 | 3.135 | 1 | 0.182 | 1.57 | 1.57 |
| Au25–Au27 | 3.302 | 1 | 0.167 | 1.65 | 1.65 |
| Hg1–Au18 | 2.897 | 1 | 0.276 | 1.45 | 1.45 |
| Hg3–Au30 | 2.906 | 1 | 0.271 | 1.45 | 1.45 |
| Hg3–Au24 | 2.906 | 1 | 0.267 | 1.45 | 1.45 |
| Hg2–Au10 | 2.909 | 1 | 0.265 | 1.45 | 1.45 |
| Hg3–Au34 | 2.930 | 1 | 0.262 | 1.47 | 1.47 |
| Hg1–Au12 | 2.936 | 1 | 0.253 | 1.47 | 1.47 |
| Hg2–Au12 | 2.937 | 1 | 0.258 | 1.47 | 1.47 |
| Hg3–Au22 | 2.943 | 1 | 0.256 | 1.47 | 1.47 |
| Hg1–Au23 | 2.945 | 1 | 0.245 | 1.47 | 1.47 |
| Hg1–Au30 | 2.952 | 1 | 0.246 | 1.48 | 1.48 |
| Hg2–Au13 | 2.956 | 1 | 0.240 | 1.48 | 1.48 |
| Hg2–Au34 | 2.966 | 1 | 0.241 | 1.48 | 1.48 |
| Hg3–Au36 | 2.966 | 1 | 0.239 | 1.48 | 1.48 |
| Hg2–Au36 | 2.967 | 1 | 0.246 | 1.48 | 1.48 |
| Hg1–Au15 | 2.969 | 1 | 0.234 | 1.48 | 1.48 |
| Hg2–Au16 | 2.987 | 1 | 0.226 | 1.49 | 1.49 |
| Hg2–Au20 | 2.987 | 1 | 0.227 | 1.49 | 1.49 |
| Hg3–Au18 | 2.991 | 1 | 0.233 | 1.50 | 1.50 |
| Hg1–Au28 | 2.993 | 1 | 0.235 | 1.50 | 1.50 |
| Hg2–Au28 | 2.998 | 1 | 0.225 | 1.50 | 1.50 |
| Hg3–Au5 | 2.999 | 1 | 0.218 | 1.50 | 1.50 |
| Hg2–Au8 | 3.004 | 1 | 0.222 | 1.50 | 1.50 |
| Hg2–Au19 | 3.013 | 1 | 0.214 | 1.51 | 1.51 |
| Hg1–Au17 | 3.017 | 1 | 0.213 | 1.51 | 1.51 |
| Hg3–Au21 | 3.018 | 1 | 0.216 | 1.51 | 1.51 |
| Hg1–Au16 | 3.027 | 1 | 0.220 | 1.51 | 1.51 |
| Hg3–Au23 | 3.030 | 1 | 0.210 | 1.51 | 1.51 |
| Hg1–Au27 | 3.037 | 1 | 0.208 | 1.52 | 1.52 |
| Hg1–Au36 | 3.046 | 1 | 0.206 | 1.52 | 1.52 |
| Hg3–Au33 | 3.054 | 1 | 0.201 | 1.53 | 1.53 |
| Hg1–Hg2 | 2.971 | 1 | 0.229 | 1.49 | 1.49 |
| Tl2–Au30 | 2.954 | 1 | 0.248 | 1.45 | 1.51 |
| Tl1–Au18 | 2.957 | 1 | 0.252 | 1.45 | 1.51 |
| Tl2–Au6 | 2.957 | 1 | 0.245 | 1.45 | 1.51 |
| Tl1–Au12 | 2.959 | 1 | 0.250 | 1.45 | 1.51 |
| Tl1–Au22 | 2.975 | 1 | 0.249 | 1.49 | 1.49 |
| Tl2–Au28 | 2.979 | 1 | 0.244 | 1.46 | 1.52 |
| Tl2–Au24 | 2.979 | 1 | 0.243 | 1.46 | 1.52 |
| Tl1–Au10 | 2.984 | 1 | 0.245 | 1.46 | 1.52 |
| Tl2–Au35 | 2.984 | 1 | 0.232 | 1.46 | 1.52 |
| Tl1–Au6 | 2.998 | 1 | 0.233 | 1.47 | 1.53 |
| Tl2–Au4 | 3.008 | 1 | 0.230 | 1.47 | 1.53 |
| Tl2–Au12 | 3.012 | 1 | 0.226 | 1.51 | 1.51 |
| Tl1–Au11 | 3.019 | 1 | 0.217 | 1.48 | 1.54 |
| Tl1–Au29 | 3.031 | 1 | 0.211 | 1.49 | 1.55 |
| Tl1–Au24 | 3.034 | 1 | 0.219 | 1.52 | 1.52 |
| Tl2–Au3 | 3.066 | 1 | 0.200 | 1.50 | 1.56 |
| Tl1–Au21 | 3.070 | 1 | 0.199 | 1.50 | 1.57 |
| Tl1–Au9 | 3.071 | 1 | 0.197 | 1.50 | 1.57 |
| Tl2–Au29 | 3.077 | 1 | 0.197 | 1.54 | 1.54 |
| Tl2–Au27 | 3.087 | 1 | 0.192 | 1.51 | 1.57 |
| Ag2–Au4 | 2.881 | 1 | 0.243 | 1.38 | 1.50 |
| Ag1–Au24 | 2.884 | 1 | 0.242 | 1.38 | 1.50 |
| Ag2–Au24 | 2.890 | 1 | 0.241 | 1.39 | 1.50 |
| Ag1–Au36 | 2.906 | 1 | 0.229 | 1.39 | 1.51 |
| Ag3–Au31 | 2.908 | 1 | 0.226 | 1.40 | 1.51 |
| Ag3–Au10 | 2.913 | 1 | 0.231 | 1.40 | 1.51 |
| Ag1–Au16 | 2.915 | 1 | 0.235 | 1.40 | 1.52 |
| Ag3–Au13 | 2.917 | 1 | 0.225 | 1.40 | 1.52 |
| Ag1–Au6 | 2.919 | 1 | 0.226 | 1.40 | 1.52 |
| Ag2–Au16 | 2.919 | 1 | 0.225 | 1.40 | 1.52 |
| Ag3–Au34 | 2.922 | 1 | 0.229 | 1.40 | 1.52 |
| Ag1–Au11 | 2.924 | 1 | 0.221 | 1.40 | 1.52 |
| Ag2–Au7 | 2.924 | 1 | 0.222 | 1.40 | 1.52 |
| Ag3–Au14 | 2.927 | 1 | 0.222 | 1.40 | 1.52 |
| Ag1–Au18 | 2.930 | 1 | 0.227 | 1.41 | 1.52 |
| Ag3–Au2 | 2.930 | 1 | 0.221 | 1.41 | 1.52 |
| Ag2–Au8 | 2.936 | 1 | 0.219 | 1.41 | 1.53 |
| Ag2–Au1 | 2.940 | 1 | 0.215 | 1.41 | 1.53 |
| Ag3–Au28 | 2.951 | 1 | 0.216 | 1.42 | 1.53 |
| Ag1–Au15 | 2.952 | 1 | 0.212 | 1.42 | 1.54 |
| Ag2–Au22 | 2.955 | 1 | 0.211 | 1.42 | 1.54 |
| Ag2–Au34 | 2.955 | 1 | 0.212 | 1.42 | 1.54 |
| Ag2–Au36 | 2.958 | 1 | 0.214 | 1.42 | 1.54 |
| Ag1–Au4 | 2.960 | 1 | 0.217 | 1.42 | 1.54 |
| Ag2–Au32 | 2.960 | 1 | 0.209 | 1.42 | 1.54 |
| Ag3–Au30 | 2.961 | 1 | 0.218 | 1.42 | 1.54 |
| Ag1–Au3 | 2.972 | 1 | 0.205 | 1.43 | 1.55 |
| Ag1–Au5 | 2.982 | 1 | 0.199 | 1.43 | 1.55 |
| Ag3–Au4 | 2.984 | 1 | 0.203 | 1.43 | 1.55 |
| Ag3–Au6 | 2.990 | 1 | 0.208 | 1.44 | 1.55 |
| Ag2–Hg3 | 2.944 | 1 | 0.210 | 1.44 | 1.50 |
| Tl2–Ag3 | 2.960 | 1 | 0.206 | 1.51 | 1.45 |
| Ag1–Ag2 | 2.903 | 1 | 0.199 | 1.45 | 1.45 |
| Zn4–Zn5 | 2.881 | 1 | 0.169 | 1.44 | 1.44 |
| Zn1–Zn2 | 2.899 | 1 | 0.166 | 1.45 | 1.45 |
| Zn1–Zn4 | 2.905 | 1 | 0.164 | 1.45 | 1.45 |
| Zn10–Zn7 | 2.909 | 1 | 0.164 | 1.45 | 1.45 |
| Zn10–Zn9 | 2.913 | 1 | 0.164 | 1.46 | 1.46 |
| Zn11–Zn6 | 2.913 | 1 | 0.164 | 1.46 | 1.46 |
| Zn1–Zn12 | 2.922 | 1 | 0.162 | 1.46 | 1.46 |
| Zn3–Zn4 | 2.922 | 1 | 0.162 | 1.46 | 1.46 |
| Zn7–Zn8 | 2.922 | 1 | 0.162 | 1.46 | 1.46 |
| Zn12–Zn3 | 2.932 | 1 | 0.161 | 1.47 | 1.47 |
| Zn2–Zn5 | 2.935 | 1 | 0.160 | 1.47 | 1.47 |
| Zn3–Zn6 | 2.943 | 1 | 0.160 | 1.47 | 1.47 |
| Zn11–Zn2 | 2.948 | 1 | 0.158 | 1.47 | 1.47 |
| Zn11–Zn8 | 2.951 | 1 | 0.158 | 1.48 | 1.48 |
| Zn2–Zn7 | 2.963 | 1 | 0.156 | 1.48 | 1.48 |
| Zn1–Zn10 | 2.970 | 1 | 0.153 | 1.49 | 1.49 |
| Zn11–Zn12 | 2.974 | 1 | 0.155 | 1.49 | 1.49 |
| Zn12–Zn9 | 2.980 | 1 | 0.154 | 1.49 | 1.49 |
| Zn5–Zn6 | 2.997 | 1 | 0.151 | 1.50 | 1.50 |
| Zn8–Zn9 | 2.997 | 1 | 0.151 | 1.50 | 1.50 |
| Zn10–Zn3 | 3.015 | 1 | 0.148 | 1.51 | 1.51 |
| Zn5–Zn8 | 3.017 | 1 | 0.149 | 1.51 | 1.51 |
| Zn4–Zn7 | 3.028 | 1 | 0.147 | 1.51 | 1.51 |
| Na1–Au16 | 2.884 | 1 | 0.100 | 1.12 | 1.76 |
| Na4–Au30 | 2.903 | 1 | 0.097 | 1.13 | 1.77 |
| Na1–Au7 | 2.905 | 1 | 0.094 | 1.16 | 1.74 |
| Na1–Au26 | 2.909 | 1 | 0.094 | 1.16 | 1.75 |
| Na3–Au25 | 2.909 | 1 | 0.094 | 1.16 | 1.75 |
| Na3–Au20 | 2.909 | 1 | 0.095 | 1.13 | 1.77 |
| Na2–Au26 | 2.916 | 1 | 0.093 | 1.14 | 1.78 |
| Na1–Au4 | 2.917 | 1 | 0.092 | 1.17 | 1.75 |
| Na2–Au28 | 2.917 | 1 | 0.092 | 1.17 | 1.75 |
| Na2–Au22 | 2.924 | 1 | 0.091 | 1.14 | 1.78 |
| Na3–Au31 | 2.924 | 1 | 0.092 | 1.14 | 1.78 |
| Na2–Au19 | 2.926 | 1 | 0.091 | 1.17 | 1.76 |
| Na3–Au32 | 2.931 | 1 | 0.091 | 1.14 | 1.79 |
| Na2–Au2 | 2.932 | 1 | 0.091 | 1.14 | 1.79 |
| Na4–Au6 | 2.933 | 1 | 0.090 | 1.14 | 1.79 |
| Na1–Au14 | 2.947 | 1 | 0.089 | 1.15 | 1.80 |
| Na3–Au22 | 2.948 | 1 | 0.089 | 1.15 | 1.80 |
| Na2–Au1 | 2.949 | 1 | 0.088 | 1.15 | 1.80 |
| Na1–Au25 | 2.954 | 1 | 0.087 | 1.15 | 1.80 |
| Na3–Au28 | 2.954 | 1 | 0.087 | 1.15 | 1.80 |
| Na4–Au9 | 2.955 | 1 | 0.087 | 1.15 | 1.80 |
| Na4–Au33 | 2.956 | 1 | 0.087 | 1.15 | 1.80 |
| Na4–Au17 | 2.959 | 1 | 0.086 | 1.15 | 1.80 |
| Na4–Au35 | 2.963 | 1 | 0.086 | 1.16 | 1.81 |
| Na1–Au10 | 2.964 | 1 | 0.088 | 1.16 | 1.81 |
| Na4–Au12 | 2.966 | 1 | 0.087 | 1.16 | 1.81 |
| Na1–Au6 | 2.975 | 1 | 0.088 | 1.16 | 1.81 |
| Na2–Au18 | 2.975 | 1 | 0.088 | 1.16 | 1.81 |
| Na1–Au18 | 2.976 | 1 | 0.089 | 1.16 | 1.82 |
| Na4–Au10 | 2.981 | 1 | 0.086 | 1.16 | 1.82 |
| Na2–Au16 | 2.985 | 1 | 0.085 | 1.16 | 1.82 |
| Na4–Au36 | 2.986 | 1 | 0.083 | 1.16 | 1.82 |
| Na2–Au34 | 2.989 | 1 | 0.085 | 1.17 | 1.82 |
| Na4–Au34 | 2.995 | 1 | 0.085 | 1.17 | 1.83 |
| Na2–Au30 | 2.997 | 1 | 0.085 | 1.17 | 1.83 |
| Na3–Au4 | 3.002 | 1 | 0.081 | 1.17 | 1.83 |
| Na1–Au22 | 3.021 | 1 | 0.081 | 1.18 | 1.84 |
| Na3–Au10 | 3.024 | 1 | 0.080 | 1.18 | 1.84 |
| Na3–Au24 | 3.071 | 1 | 0.077 | 1.20 | 1.87 |
| Na3–Au12 | 3.088 | 1 | 0.075 | 1.20 | 1.88 |
| Na2–Hg3 | 2.935 | 1 | 0.087 | 1.17 | 1.76 |
| Na4–Hg2 | 2.966 | 1 | 0.083 | 1.19 | 1.78 |
| Na2–Hg1 | 2.970 | 1 | 0.083 | 1.16 | 1.81 |
| Na1–Tl1 | 2.964 | 1 | 0.082 | 1.19 | 1.78 |
| Na3–Tl1 | 2.977 | 1 | 0.082 | 1.16 | 1.82 |
| Na3–Tl2 | 2.996 | 1 | 0.080 | 1.17 | 1.83 |
| Na4–Ag3 | 2.943 | 1 | 0.077 | 1.21 | 1.74 |
| Na1–Ag1 | 2.965 | 1 | 0.075 | 1.19 | 1.78 |

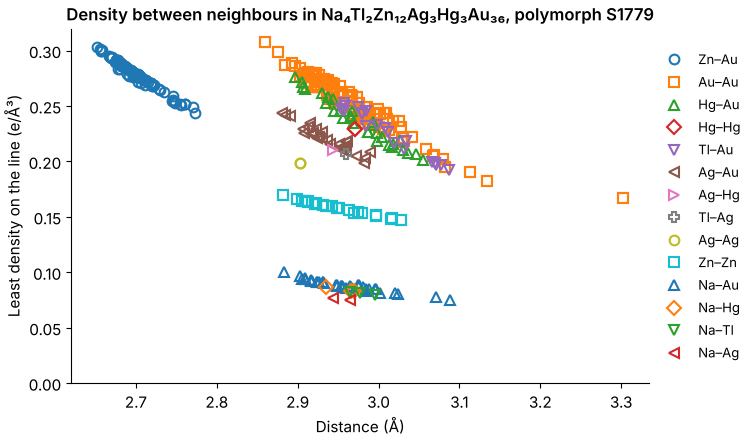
The least electron density on the straight line between each pair of neighbours, against their distance.

This is the density in e/Å³ along the densest contact of each pair of elements, against the share of the way from the first atom to the second.

| Share | Zn–Au, 2.65 Å | Au–Au, 2.86 Å | Hg–Au, 2.90 Å | Hg–Hg, 2.97 Å | Tl–Au, 2.96 Å | Ag–Au, 2.88 Å | Ag–Hg, 2.94 Å | Tl–Ag, 2.96 Å | Ag–Ag, 2.90 Å | Zn–Zn, 2.88 Å | Na–Au, 2.88 Å | Na–Hg, 2.94 Å | Na–Tl, 2.96 Å | Na–Ag, 2.94 Å |
| --- | --- | --- | --- | --- | --- | --- | --- | --- | --- | --- | --- | --- | --- | --- |
| 0.15 | 19.2 | 19.6 | 19.5 | 18.1 | 19 | 15 | 14.4 | 18.9 | 14.8 | 14.3 | 5.97 | 5.62 | 5.43 | 5.57 |
| 0.20 | 5.95 | 8.27 | 8.24 | 7.55 | 7.8 | 7.29 | 6.77 | 7.78 | 7.1 | 4.01 | 1.92 | 1.77 | 1.69 | 1.75 |
| 0.25 | 2 | 3.56 | 3.41 | 3.07 | 3.09 | 2.97 | 2.7 | 3.08 | 2.88 | 1.31 | 0.634 | 0.576 | 0.546 | 0.566 |
| 0.30 | 0.832 | 1.6 | 1.49 | 1.33 | 1.32 | 1.25 | 1.13 | 1.31 | 1.21 | 0.558 | 0.237 | 0.212 | 0.201 | 0.206 |
| 0.35 | 0.457 | 0.802 | 0.74 | 0.654 | 0.654 | 0.596 | 0.536 | 0.643 | 0.572 | 0.312 | 0.121 | 0.106 | 0.101 | 0.1 |
| 0.40 | 0.331 | 0.473 | 0.43 | 0.374 | 0.386 | 0.344 | 0.307 | 0.367 | 0.322 | 0.216 | 0.1 | 0.0866 | 0.0823 | 0.0768 |
| 0.45 | 0.303 | 0.342 | 0.306 | 0.26 | 0.278 | 0.257 | 0.225 | 0.249 | 0.225 | 0.179 | 0.12 | 0.103 | 0.098 | 0.0852 |
| 0.50 | 0.338 | 0.308 | 0.276 | 0.229 | 0.253 | 0.247 | 0.213 | 0.208 | 0.199 | 0.169 | 0.17 | 0.145 | 0.137 | 0.114 |
| 0.55 | 0.441 | 0.344 | 0.313 | 0.26 | 0.289 | 0.3 | 0.258 | 0.222 | 0.225 | 0.179 | 0.259 | 0.224 | 0.21 | 0.171 |
| 0.60 | 0.671 | 0.478 | 0.444 | 0.374 | 0.41 | 0.446 | 0.385 | 0.304 | 0.322 | 0.216 | 0.43 | 0.375 | 0.35 | 0.283 |
| 0.65 | 1.17 | 0.809 | 0.765 | 0.655 | 0.702 | 0.783 | 0.681 | 0.527 | 0.573 | 0.313 | 0.788 | 0.694 | 0.639 | 0.532 |
| 0.70 | 2.29 | 1.6 | 1.53 | 1.33 | 1.4 | 1.58 | 1.39 | 1.11 | 1.21 | 0.56 | 1.59 | 1.42 | 1.31 | 1.14 |
| 0.75 | 4.85 | 3.56 | 3.41 | 3.07 | 3.13 | 3.51 | 3.19 | 2.65 | 2.88 | 1.31 | 3.52 | 3.25 | 3.07 | 2.72 |
| 0.80 | 10.5 | 8.28 | 7.95 | 7.55 | 7.42 | 8.15 | 7.8 | 6.64 | 7.1 | 4.01 | 8.11 | 7.87 | 7.72 | 6.77 |
| 0.85 | 25 | 19.7 | 18.9 | 18.1 | 17.8 | 19.2 | 18.6 | 14.3 | 14.8 | 14.3 | 19.1 | 18.7 | 18.8 | 14.4 |

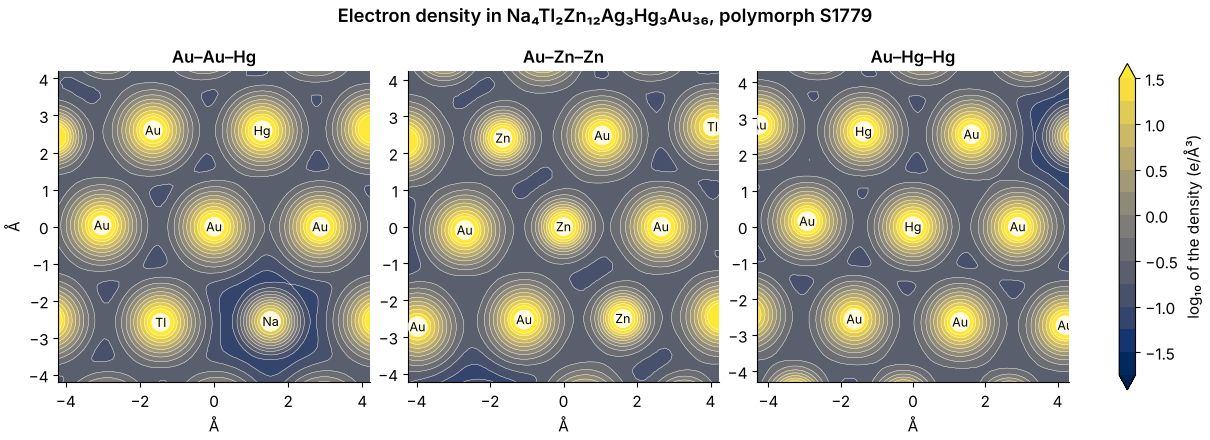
The density of all electrons in planes through Au–Au–Hg, Au–Zn–Zn and Au–Hg–Hg, with contours a quarter of a decade apart. Atoms within 0.35 Å of a plane are labelled.

The electron localisation function, ELF, is near 1 where electrons pair, 0.5 in a uniform gas, and near 0 between closed shells. It was found from the smooth valence orbitals on a grid of 56×70×70 points, so it is only qualitative near a nucleus, and means nothing inside the cores. These are its values along the same lines.

| Share | Zn–Au | Au–Au | Hg–Au | Hg–Hg | Tl–Au | Ag–Au | Ag–Hg | Tl–Ag | Ag–Ag | Zn–Zn | Na–Au | Na–Hg | Na–Tl | Na–Ag |
| --- | --- | --- | --- | --- | --- | --- | --- | --- | --- | --- | --- | --- | --- | --- |
| 0.25 | 0.14 | 0.53 | 0.51 | 0.50 | 0.21 | 0.53 | 0.52 | 0.21 | 0.53 | 0.17 | 0.28 | 0.29 | 0.29 | 0.29 |
| 0.30 | 0.19 | 0.42 | 0.41 | 0.41 | 0.34 | 0.38 | 0.37 | 0.34 | 0.38 | 0.19 | 0.11 | 0.10 | 0.09 | 0.09 |
| 0.35 | 0.18 | 0.32 | 0.32 | 0.32 | 0.37 | 0.24 | 0.24 | 0.37 | 0.25 | 0.16 | 0.02 | 0.02 | 0.02 | 0.02 |
| 0.40 | 0.18 | 0.26 | 0.25 | 0.24 | 0.29 | 0.17 | 0.17 | 0.29 | 0.18 | 0.17 | 0.04 | 0.03 | 0.03 | 0.03 |
| 0.45 | 0.24 | 0.24 | 0.22 | 0.19 | 0.23 | 0.15 | 0.14 | 0.22 | 0.14 | 0.21 | 0.13 | 0.12 | 0.12 | 0.08 |
| 0.50 | 0.30 | 0.24 | 0.21 | 0.17 | 0.22 | 0.18 | 0.15 | 0.16 | 0.13 | 0.23 | 0.25 | 0.23 | 0.25 | 0.14 |
| 0.55 | 0.32 | 0.25 | 0.23 | 0.19 | 0.24 | 0.23 | 0.21 | 0.14 | 0.14 | 0.21 | 0.32 | 0.30 | 0.33 | 0.19 |
| 0.60 | 0.34 | 0.27 | 0.27 | 0.24 | 0.27 | 0.28 | 0.26 | 0.17 | 0.18 | 0.17 | 0.34 | 0.33 | 0.37 | 0.22 |
| 0.65 | 0.40 | 0.33 | 0.33 | 0.32 | 0.33 | 0.35 | 0.33 | 0.24 | 0.25 | 0.16 | 0.39 | 0.36 | 0.40 | 0.28 |
| 0.70 | 0.48 | 0.42 | 0.43 | 0.41 | 0.42 | 0.45 | 0.41 | 0.37 | 0.38 | 0.19 | 0.47 | 0.43 | 0.36 | 0.39 |
| 0.75 | 0.57 | 0.53 | 0.54 | 0.50 | 0.53 | 0.55 | 0.51 | 0.52 | 0.53 | 0.17 | 0.55 | 0.51 | 0.22 | 0.53 |

| Pair | Mean ELF where the density is least |
| --- | --- |
| Zn–Au | 0.22 |
| Au–Au | 0.20 |
| Hg–Au | 0.18 |
| Hg–Hg | 0.17 |
| Tl–Au | 0.19 |
| Ag–Au | 0.15 |
| Ag–Hg | 0.14 |
| Tl–Ag | 0.15 |
| Ag–Ag | 0.13 |
| Zn–Zn | 0.22 |
| Na–Au | 0.03 |
| Na–Hg | 0.03 |
| Na–Tl | 0.03 |
| Na–Ag | 0.03 |

Its maxima above 0.6 that lie over 0.45 Å from every nucleus mark bonding pairs, lone pairs, or the closed outer shell of an anion or a cation. One this close to a heavy atom can lie inside its core. In a void with almost no density the function is unreliable. Those over 0.5 Å beyond the nearest atom's covalent radius aren't listed. This is the highest beside each site.

| Nearest site | ELF | Fractional position | Distance (Å) | Next nearest | Its distance (Å) |
| --- | --- | --- | --- | --- | --- |
| Au16 | 0.64 | 0.607 0.957 0.143 | 0.50 | Au8 | 2.58 |
| Au34 | 0.64 | 0.286 0.957 0.971 | 0.49 | Au8 | 2.59 |
| Au10 | 0.63 | 0.625 0.957 0.629 | 0.48 | Au25 | 2.61 |
| Au13 | 0.63 | 0.464 0.843 0.843 | 0.52 | Ag3 | 2.56 |
| Au2 | 0.63 | 0.107 0.800 0.914 | 0.52 | Zn7 | 2.36 |
| Au9 | 0.63 | 0.571 0.429 0.500 | 0.50 | Zn6 | 2.40 |
| Au32 | 0.63 | 0.107 0.800 0.414 | 0.51 | Zn9 | 2.38 |
| Au36 | 0.63 | 0.393 0.271 0.943 | 0.52 | Au33 | 2.57 |
| Au14 | 0.63 | 0.464 0.843 0.600 | 0.50 | Au10 | 2.53 |
| Au18 | 0.63 | 0.696 0.214 0.114 | 0.47 | Au16 | 2.54 |
| Au33 | 0.63 | 0.250 0.429 0.829 | 0.52 | Zn2 | 2.37 |
| Au20 | 0.63 | 0.768 0.800 0.757 | 0.49 | Zn5 | 2.38 |
| Au24 | 0.63 | 0.125 0.214 0.314 | 0.49 | Ag1 | 2.55 |
| Au5 | 0.63 | 0.214 0.386 0.071 | 0.51 | Au36 | 2.61 |
| Au12 | 0.63 | 0.714 0.271 0.629 | 0.49 | Au17 | 2.53 |
| Au26 | 0.63 | 0.768 0.786 0.257 | 0.50 | Zn3 | 2.29 |
| Au30 | 0.63 | 0.036 0.214 0.786 | 0.49 | Hg1 | 2.59 |
| Au15 | 0.63 | 0.571 0.429 0.000 | 0.48 | Zn4 | 2.36 |
| Au4 | 0.63 | 0.268 0.057 0.429 | 0.53 | Au24 | 2.52 |
| Au3 | 0.63 | 0.214 0.386 0.314 | 0.52 | Au24 | 2.54 |
| Au6 | 0.63 | 0.375 0.257 0.471 | 0.50 | Au35 | 2.59 |
| Au8 | 0.63 | 0.464 0.843 0.086 | 0.48 | Au34 | 2.56 |
| Au21 | 0.63 | 0.911 0.443 0.157 | 0.49 | Zn10 | 2.32 |
| Au25 | 0.63 | 0.768 0.800 0.557 | 0.50 | Zn5 | 2.45 |
| Au19 | 0.63 | 0.768 0.800 0.057 | 0.49 | Zn3 | 2.43 |
| Au1 | 0.63 | 0.107 0.786 0.229 | 0.50 | Zn9 | 2.29 |
| Au11 | 0.63 | 0.536 0.386 0.243 | 0.48 | Ag1 | 2.57 |
| Au27 | 0.63 | 0.911 0.443 0.657 | 0.50 | Zn8 | 2.34 |
| Au31 | 0.63 | 0.107 0.786 0.729 | 0.49 | Zn7 | 2.32 |
| Au7 | 0.63 | 0.446 0.786 0.400 | 0.50 | Zn11 | 2.33 |
| Au22 | 0.63 | 0.000 0.000 0.286 | 0.49 | Ag2 | 2.49 |
| Au17 | 0.63 | 0.571 0.443 0.686 | 0.48 | Zn6 | 2.35 |
| Au35 | 0.63 | 0.232 0.443 0.514 | 0.50 | Zn12 | 2.34 |
| Au28 | 0.63 | 0.982 0.000 0.814 | 0.51 | Na2 | 2.54 |
| Au23 | 0.63 | 0.839 0.443 0.929 | 0.49 | Zn4 | 2.33 |
| Au29 | 0.63 | 0.839 0.443 0.429 | 0.49 | Zn6 | 2.38 |
| Ag1 | 0.62 | 0.446 0.214 0.171 | 0.53 | Au36 | 2.53 |
| Ag3 | 0.62 | 0.232 0.000 0.743 | 0.51 | Au28 | 2.56 |
| Ag2 | 0.62 | 0.232 0.000 0.243 | 0.52 | Au22 | 2.55 |

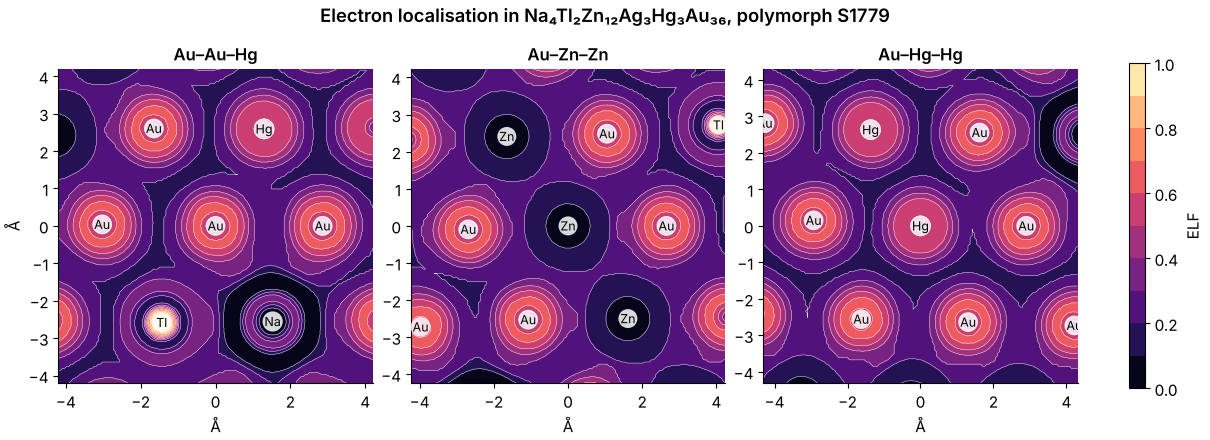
The electron localisation function of the valence electrons in planes through Au–Au–Hg, Au–Zn–Zn and Au–Hg–Hg. Atoms within 0.35 Å of a plane are labelled, and values inside their cores mean nothing. Any specks or ragged edges where the density is low are numerical noise.

VASP averages an electron's electrostatic energy in the smooth density over a small sphere round each nucleus. Between atoms of one element, a lower energy tends to bind the core electrons more tightly. It isn't a core level, which also feels exchange and correlation, and the true shape of the atom's own shells inside its sphere. So calculated core levels can split by more or less. These are VASP's values in eV, with the atoms in order of atomic number.

```
 average (electrostatic) potential at core
       1 -46.4173       2 -46.4610       3 -46.6328       4 -46.4302       5 -67.0428
       6 -67.0439       7 -67.0459       8 -67.0600       9 -67.0366      10 -67.0281
      11 -67.0449      12 -67.0155      13 -67.0398      14 -67.0192      15 -67.0071
      16 -67.0464      17 -92.3077      18 -92.3286      19 -92.3764      20 -92.8625
      21 -92.8716      22 -92.8648      23 -92.4061      24 -92.8552      25 -92.4187
      26 -92.8633      27 -92.8746      28 -92.8715      29 -92.4367      30 -92.8898
      31 -92.5071      32 -92.9018      33 -92.8520      34 -92.8578      35 -92.3953
      36 -92.8635      37 -92.4564      38 -92.8935      39 -92.8823      40 -92.8933
      41 -92.4604      42 -92.8718      43 -92.4621      44 -92.8352      45 -92.8133
      46 -92.9071      47 -92.4968      48 -92.9181      49 -92.4480      50 -92.8821
      51 -92.8697      52 -92.8267      53 -92.4145      54 -92.8761      55 -92.4179
      56 -93.9600      57 -93.9534      58 -93.9371      59 -51.9354      60 -51.9128
```

| Site | Energy at the core (eV) | Below the element's mean (eV) | Madelung potential of the Bader charges (V) | Of the nominal charges (V) |
| --- | --- | --- | --- | --- |
| Na1 | -46.417 | -0.07 | -6.30 | -13.94 |
| Na2 | -46.461 | -0.02 | -6.78 | -13.79 |
| Na3 | -46.633 | +0.15 | -6.09 | -13.33 |
| Na4 | -46.430 | -0.06 | -6.88 | -13.99 |
| Tl1 | -51.935 | +0.01 | -3.21 | -13.64 |
| Tl2 | -51.913 | -0.01 | -4.01 | -13.65 |
| Zn1 | -67.043 | +0.01 | -3.66 | -7.44 |
| Zn2 | -67.044 | +0.01 | -3.67 | -7.58 |
| Zn3 | -67.046 | +0.01 | -3.74 | -7.77 |
| Zn4 | -67.060 | +0.02 | -3.70 | -7.41 |
| Zn5 | -67.037 | 0.00 | -3.81 | -7.78 |
| Zn6 | -67.028 | -0.01 | -3.77 | -8.09 |
| Zn7 | -67.045 | +0.01 | -3.82 | -7.84 |
| Zn8 | -67.016 | -0.02 | -3.77 | -8.11 |
| Zn9 | -67.040 | 0.00 | -3.87 | -8.25 |
| Zn10 | -67.019 | -0.02 | -3.68 | -7.80 |
| Zn11 | -67.007 | -0.03 | -3.66 | -7.91 |
| Zn12 | -67.046 | +0.01 | -3.81 | -7.87 |
| Ag1 | -92.308 | -0.03 | -3.39 | -14.39 |
| Ag2 | -92.329 | -0.01 | -3.89 | -14.33 |
| Ag3 | -92.376 | +0.04 | -2.81 | -13.93 |
| Hg1 | -93.960 | +0.01 | -3.03 | -13.80 |
| Hg2 | -93.953 | 0.00 | -2.93 | -13.95 |
| Hg3 | -93.937 | -0.01 | -2.99 | -14.17 |
| Au1 | -92.862 | +0.13 | +4.19 | +12.04 |
| Au2 | -92.872 | +0.14 | +4.09 | +11.83 |
| Au3 | -92.865 | +0.14 | +3.32 | +11.67 |
| Au4 | -92.406 | -0.32 | +1.30 | +1.65 |
| Au5 | -92.855 | +0.13 | +3.06 | +11.76 |
| Au6 | -92.419 | -0.31 | +1.65 | +1.64 |
| Au7 | -92.863 | +0.14 | +4.28 | +12.06 |
| Au8 | -92.875 | +0.15 | +3.00 | +11.39 |
| Au9 | -92.871 | +0.14 | +4.24 | +11.88 |
| Au10 | -92.437 | -0.29 | +2.06 | +1.92 |
| Au11 | -92.890 | +0.16 | +3.56 | +12.01 |
| Au12 | -92.507 | -0.22 | +1.37 | +2.03 |
| Au13 | -92.902 | +0.17 | +3.46 | +12.34 |
| Au14 | -92.852 | +0.12 | +4.07 | +11.62 |
| Au15 | -92.858 | +0.13 | +2.94 | +11.60 |
| Au16 | -92.395 | -0.33 | +0.83 | +1.52 |
| Au17 | -92.864 | +0.14 | +3.96 | +11.98 |
| Au18 | -92.456 | -0.27 | +1.15 | +1.78 |
| Au19 | -92.894 | +0.17 | +4.17 | +12.28 |
| Au20 | -92.882 | +0.15 | +4.15 | +12.03 |
| Au21 | -92.893 | +0.17 | +3.37 | +11.97 |
| Au22 | -92.460 | -0.27 | +2.12 | +1.98 |
| Au23 | -92.872 | +0.14 | +3.14 | +12.16 |
| Au24 | -92.462 | -0.27 | +0.64 | +1.71 |
| Au25 | -92.835 | +0.11 | +5.21 | +12.20 |
| Au26 | -92.813 | +0.09 | +4.93 | +11.60 |
| Au27 | -92.907 | +0.18 | +3.44 | +12.17 |
| Au28 | -92.497 | -0.23 | +1.21 | +2.11 |
| Au29 | -92.918 | +0.19 | +4.05 | +12.38 |
| Au30 | -92.448 | -0.28 | +1.15 | +1.76 |
| Au31 | -92.882 | +0.15 | +4.46 | +12.37 |
| Au32 | -92.870 | +0.14 | +4.19 | +11.70 |
| Au33 | -92.827 | +0.10 | +3.75 | +11.43 |
| Au34 | -92.415 | -0.31 | +0.67 | +1.47 |
| Au35 | -92.876 | +0.15 | +4.39 | +12.15 |
| Au36 | -92.418 | -0.31 | -0.26 | +1.33 |

The Madelung potentials are Ewald sums over point charges at the other nuclei. A higher one binds electrons more tightly, but it leaves out the atom's own charge and the shapes of its neighbours, so it need not follow small shifts. Their energy, E = ½ Σ qV, is -0.81 eV per atom with the Bader charges and -5.52 with the nominal ones.

## Thermal expansion and heat capacity of polymorph S1779

The phonons here are calculated in the learned interatomic potential that was used for the structure search.

A harmonic crystal doesn't expand. A real one does because its frequencies change with strain, so that straining it can lower the phonons' free energy at the cost of some elastic energy. Two routes are taken. The first expands to first order about the static structure, which gives every direction. The second finds the least of the free energy over several volumes, which also gives the bulk modulus against temperature, but it keeps the static shape of the cell at each volume. Neither includes the change of frequency that the phonons' own amplitudes bring.

### Polymorph S1779

The structure (P1, 60 atoms) was taken from DFT and relaxed again in the learned potential, since phonons need a structure at rest in the forces that are used. Its volume went from 17.029 to 16.644 Å³ per atom, a change of −2.3%, and the furthest that an atom moved within the cell was 0.081 Å. The conventional cell is then a = 9.298, b = 10.653 and c = 11.781 Å, with α = 65.5°, β = 72.0° and γ = 75.0°.

The force constants come from moving each of the 60 atoms of the primitive cell by ±0.02 Å along three axes, in a supercell of 2580 atoms whose shortest repeat is 38.3 Å. On a mesh of 8×6×6 wave vectors, which avoids Γ, the frequencies reach 7.64 THz and average 3.15 THz. The lowest is 0.11 THz, so none is imaginary.

The mesh's modes are spread as follows, per atom of the crystal. Each mode is divided among the elements by their shares of its kinetic energy.

| Frequency (THz) | All | Na | Zn | Ag | Au | Hg | Tl |
| --- | --- | --- | --- | --- | --- | --- | --- |
| 0.00 to 0.25 | 0.0012 | 0.0000 | 0.0001 | 0.0000 | 0.0009 | 0.0001 | 0.0001 |
| 0.25 to 0.51 | 0.0090 | 0.0001 | 0.0008 | 0.0003 | 0.0069 | 0.0006 | 0.0004 |
| 0.51 to 0.76 | 0.0223 | 0.0002 | 0.0018 | 0.0007 | 0.0172 | 0.0015 | 0.0010 |
| 0.76 to 1.02 | 0.0478 | 0.0003 | 0.0038 | 0.0014 | 0.0368 | 0.0033 | 0.0022 |
| 1.02 to 1.27 | 0.1020 | 0.0006 | 0.0071 | 0.0025 | 0.0767 | 0.0084 | 0.0067 |
| 1.27 to 1.53 | 0.1709 | 0.0008 | 0.0119 | 0.0035 | 0.1340 | 0.0120 | 0.0088 |
| 1.53 to 1.78 | 0.2440 | 0.0007 | 0.0121 | 0.0039 | 0.2004 | 0.0166 | 0.0102 |
| 1.78 to 2.04 | 0.3453 | 0.0009 | 0.0112 | 0.0063 | 0.2924 | 0.0214 | 0.0130 |
| 2.04 to 2.29 | 0.2976 | 0.0010 | 0.0101 | 0.0094 | 0.2554 | 0.0134 | 0.0082 |
| 2.29 to 2.55 | 0.2244 | 0.0012 | 0.0107 | 0.0105 | 0.1868 | 0.0089 | 0.0062 |
| 2.55 to 2.80 | 0.1464 | 0.0010 | 0.0070 | 0.0075 | 0.1197 | 0.0064 | 0.0049 |
| 2.80 to 3.05 | 0.1373 | 0.0007 | 0.0101 | 0.0061 | 0.1030 | 0.0089 | 0.0085 |
| 3.05 to 3.31 | 0.1366 | 0.0005 | 0.0113 | 0.0046 | 0.0945 | 0.0139 | 0.0117 |
| 3.31 to 3.56 | 0.1166 | 0.0004 | 0.0098 | 0.0106 | 0.0751 | 0.0122 | 0.0084 |
| 3.56 to 3.82 | 0.0973 | 0.0005 | 0.0096 | 0.0191 | 0.0471 | 0.0160 | 0.0051 |
| 3.82 to 4.07 | 0.0838 | 0.0001 | 0.0418 | 0.0164 | 0.0215 | 0.0029 | 0.0011 |
| 4.07 to 4.33 | 0.1126 | 0.0001 | 0.0445 | 0.0367 | 0.0270 | 0.0023 | 0.0021 |
| 4.33 to 4.58 | 0.0589 | 0.0000 | 0.0366 | 0.0082 | 0.0135 | 0.0003 | 0.0002 |
| 4.58 to 4.84 | 0.0631 | 0.0000 | 0.0506 | 0.0006 | 0.0117 | 0.0001 | 0.0000 |
| 4.84 to 5.09 | 0.0919 | 0.0001 | 0.0736 | 0.0004 | 0.0177 | 0.0001 | 0.0000 |
| 5.09 to 5.35 | 0.1824 | 0.0002 | 0.1443 | 0.0005 | 0.0371 | 0.0002 | 0.0001 |
| 5.35 to 5.60 | 0.0885 | 0.0001 | 0.0738 | 0.0001 | 0.0146 | 0.0000 | 0.0000 |
| 5.60 to 5.86 | 0.0201 | 0.0000 | 0.0173 | 0.0000 | 0.0028 | 0.0000 | 0.0000 |
| 6.62 to 6.87 | 0.0333 | 0.0316 | 0.0000 | 0.0003 | 0.0015 | 0.0000 | 0.0000 |
| 6.87 to 7.13 | 0.0500 | 0.0475 | 0.0000 | 0.0005 | 0.0020 | 0.0001 | 0.0000 |
| 7.13 to 7.38 | 0.0667 | 0.0636 | 0.0000 | 0.0001 | 0.0023 | 0.0004 | 0.0003 |
| 7.38 to 7.64 | 0.0500 | 0.0478 | 0.0000 | 0.0000 | 0.0015 | 0.0002 | 0.0005 |

#### Heat capacity and entropy

With x = hν/kT, a mode adds k·x²eˣ/(eˣ − 1)² to the heat capacity, k[x/(eˣ − 1) − ln(1 − e⁻ˣ)] to the entropy, and hν/2 + kT ln(1 − e⁻ˣ) to the free energy. These are averaged over the mesh, and given per atom. The mean square frequency is 12.72 THz², which corresponds to a Debye temperature of (h/k)·√(5⟨ν²⟩/3) = 221 K.

| T (K) | Free energy (meV) | Energy (meV) | Entropy (k) | Cv (k) | Cv (J/(g K)) |
| --- | --- | --- | --- | --- | --- |
| 0 | 19.56 | 19.56 | 0.0000 | 0.0000 | 0.0000 |
| 30 | 19.25 | 20.34 | 0.4243 | 0.8982 | 0.0482 |
| 40 | 18.75 | 21.29 | 0.7393 | 1.2973 | 0.0696 |
| 50 | 17.97 | 22.55 | 1.0644 | 1.6152 | 0.0866 |
| 75 | 14.83 | 26.66 | 1.8297 | 2.1428 | 0.1149 |
| 100 | 10.16 | 31.62 | 2.4902 | 2.4359 | 0.1306 |
| 125 | 4.17 | 37.07 | 3.0538 | 2.6071 | 0.1398 |
| 150 | −2.94 | 42.81 | 3.5392 | 2.7132 | 0.1455 |
| 200 | −19.98 | 54.78 | 4.3379 | 2.8299 | 0.1518 |
| 250 | −40.09 | 67.11 | 4.9763 | 2.8883 | 0.1549 |
| 300 | −62.71 | 79.64 | 5.5061 | 2.9213 | 0.1567 |
| 350 | −87.43 | 92.27 | 5.9581 | 2.9417 | 0.1578 |
| 400 | −113.97 | 104.98 | 6.3518 | 2.9551 | 0.1585 |
| 450 | −142.10 | 117.73 | 6.7004 | 2.9644 | 0.1590 |
| 500 | −171.66 | 130.52 | 7.0131 | 2.9711 | 0.1593 |
| 600 | −234.50 | 156.16 | 7.5557 | 2.9798 | 0.1598 |
| 700 | −301.64 | 181.86 | 8.0154 | 2.9852 | 0.1601 |
| 800 | −372.47 | 207.60 | 8.4143 | 2.9886 | 0.1603 |
| 900 | −446.52 | 233.37 | 8.7664 | 2.9910 | 0.1604 |
| 1000 | −523.45 | 259.15 | 9.0817 | 2.9927 | 0.1605 |

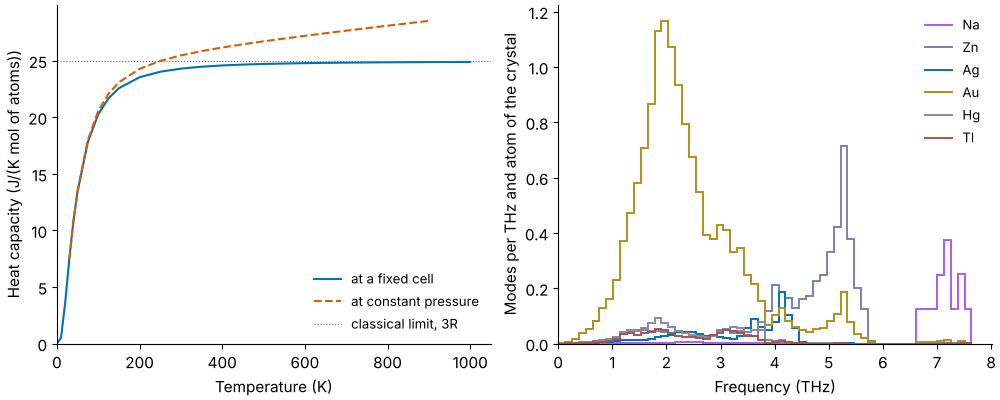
The lattice's heat capacity in S1779 (left), and the density of the phonons from which it comes, divided among the elements by their shares of each mode's kinetic energy (right). The curve at constant pressure ends before the strain from warming passes 1.7% in the mean or 3% in one direction.

#### Stiffness

The cell was strained by ±0.6% in each of the six Voigt directions, with shears as engineering strains, and its atoms were relaxed each time. x, y and z are the Cartesian axes in which the conventional cell's unit vectors are a = (1.000, 0.004, 0.006), b = (0.255, 0.967, 0.008), c = (0.302, 0.341, 0.890). Stresses are in GPa, and positive in tension.

| Strain | xx | yy | zz | yz | xz | xy | Energy (meV/atom) | Largest shift (Å) |
| --- | --- | --- | --- | --- | --- | --- | --- | --- |
| +xx | 0.898 | 0.702 | 0.625 | −0.037 | 0.007 | 0.002 | 0.284 | 0.005 |
| −xx | −0.955 | −0.732 | −0.651 | 0.039 | −0.001 | 0.000 | 0.296 | 0.005 |
| +yy | 0.700 | 0.905 | 0.622 | 0.106 | 0.005 | 0.008 | 0.286 | 0.006 |
| −yy | −0.734 | −0.961 | −0.645 | −0.119 | −0.002 | −0.008 | 0.296 | 0.006 |
| +zz | 0.624 | 0.618 | 0.973 | −0.081 | 0.001 | −0.008 | 0.308 | 0.005 |
| −zz | −0.652 | −0.648 | −1.037 | 0.086 | −0.001 | 0.002 | 0.321 | 0.005 |
| +yz | −0.041 | 0.109 | −0.089 | 0.192 | −0.007 | 0.006 | 0.060 | 0.005 |
| −yz | 0.035 | −0.117 | 0.078 | −0.190 | 0.007 | −0.002 | 0.061 | 0.005 |
| +xz | 0.000 | 0.001 | −0.004 | −0.005 | 0.174 | −0.044 | 0.054 | 0.003 |
| −xz | −0.008 | −0.007 | −0.005 | 0.009 | −0.176 | 0.048 | 0.056 | 0.003 |
| +xy | −0.005 | −0.001 | −0.008 | 0.004 | −0.048 | 0.271 | 0.086 | 0.007 |
| −xy | −0.007 | −0.017 | 0.002 | −0.004 | 0.044 | −0.277 | 0.088 | 0.007 |

Each column of the stiffness is the difference between two such stresses over 0.012. So C₁₁ = (0.898 − (−0.955))/0.012 = 154.5 GPa. Making the matrix symmetric and giving it the relaxed structure's symmetry changes no entry by more than 0.1 GPa.

| C (GPa) | xx | yy | zz | yz | xz | xy |
| --- | --- | --- | --- | --- | --- | --- |
| xx | 154.5 | 119.5 | 106.3 | −6.4 | 0.7 | 0.2 |
| yy | 119.5 | 155.5 | 105.5 | 18.8 | 0.6 | 1.3 |
| zz | 106.3 | 105.5 | 167.5 | −13.9 | 0.1 | −0.8 |
| yz | −6.4 | 18.8 | −13.9 | 31.8 | −1.2 | 0.7 |
| xz | 0.7 | 0.6 | 0.1 | −1.2 | 29.1 | −7.6 |
| xy | 0.2 | 1.3 | −0.8 | 0.7 | −7.6 | 45.7 |

Its least eigenvalue is 12.7 GPa, so it resists every strain. Its inverse is the compliance S, and one over the sum of S's upper left nine entries is the static bulk modulus under even pressure, 126.6 GPa.

#### Grüneisen parameters

The force constants were calculated again in each of the twelve strained cells. A mode with eigenvector e and angular frequency ω then has γᵢ = −⟨e|∂D/∂εᵢ|e⟩/(2ω²) = −∂ln ω/∂εᵢ, where D is the dynamical matrix, and its volume parameter is the mean of γ along x, y and z. The optical modes at Γ are these. Modes within 0.005 THz share their mean. No separate long-range electric term is added to the phonons, so the splitting of longitudinal from transverse optical modes is missing at Γ and rough near it.

| Mode | THz | Mostly | γ xx | γ yy | γ zz | γ volume |
| --- | --- | --- | --- | --- | --- | --- |
| 4 | 1.05 | Au 76% | 2.52 | 2.07 | 6.11 | 3.57 |
| 5 | 1.07 | Au 76% | 1.44 | 1.29 | 6.12 | 2.95 |
| 6 | 1.18 | Au 73% | 4.27 | 3.60 | 2.86 | 3.58 |
| 7 | 1.21 | Au 73% | 6.46 | −0.17 | 1.19 | 2.49 |
| 8 | 1.23 | Au 78% | 4.40 | 3.18 | 2.48 | 3.36 |
| 9 | 1.26 | Au 67% | 2.62 | 4.07 | 3.57 | 3.42 |
| 10 | 1.27 | Au 75% | 2.99 | 1.76 | 4.53 | 3.10 |
| 11 | 1.29 | Au 75% | 1.69 | 2.06 | 5.70 | 3.15 |
| 12 | 1.30 | Au 76% | 4.72 | 0.14 | 2.57 | 2.48 |
| 13 | 1.35 | Au 74% | 3.13 | 4.68 | 3.28 | 3.70 |
| 14 | 1.43 | Au 76% | 3.52 | 4.91 | 2.09 | 3.51 |
| 15 | 1.44 | Au 75% | 5.52 | 1.94 | 2.52 | 3.32 |
| 16 | 1.45 | Au 79% | 4.13 | 3.85 | 2.47 | 3.48 |
| 17 | 1.46 | Au 79% | 3.51 | 3.63 | 2.88 | 3.34 |
| 18 | 1.48 | Au 77% | 3.75 | 2.84 | 2.52 | 3.04 |
| 19 | 1.50 | Au 85% | 4.14 | 2.55 | 2.86 | 3.18 |
| 20 | 1.51 | Au 82% | 3.24 | 2.66 | 3.28 | 3.06 |
| 21 | 1.53 | Au 80% | 2.85 | 4.42 | 3.18 | 3.48 |
| 22 | 1.55 | Au 82% | 4.45 | 3.11 | 2.85 | 3.47 |
| 23 | 1.57 | Au 71% | 4.50 | 3.39 | 2.70 | 3.53 |
| 24 | 1.58 | Au 82% | 3.86 | 3.41 | 2.66 | 3.31 |
| 25 | 1.58 | Au 86% | 3.86 | 3.41 | 2.66 | 3.31 |
| 26 | 1.60 | Au 84% | 4.24 | 2.46 | 3.19 | 3.29 |
| 27 | 1.61 | Au 83% | 3.62 | 3.15 | 4.38 | 3.72 |
| 28 | 1.63 | Au 87% | 3.95 | 2.24 | 2.23 | 2.81 |
| 29 | 1.65 | Au 85% | 4.01 | 1.45 | 4.06 | 3.18 |
| 30 | 1.66 | Au 78% | 3.38 | 2.53 | 3.21 | 3.04 |
| 31 | 1.67 | Au 83% | 3.52 | 2.49 | 2.87 | 2.96 |
| 32 | 1.68 | Au 79% | 3.82 | 2.34 | 2.64 | 2.93 |
| 33 | 1.69 | Au 86% | 3.27 | 2.23 | 3.52 | 3.01 |
| 34 | 1.70 | Au 84% | 3.27 | 2.23 | 3.52 | 3.01 |
| 35 | 1.72 | Au 86% | 3.10 | 3.37 | 2.44 | 2.97 |
| 36 | 1.74 | Au 84% | 2.58 | 2.83 | 3.50 | 2.97 |
| 37 | 1.76 | Au 85% | 2.74 | 2.77 | 2.91 | 2.81 |
| 38 | 1.77 | Au 84% | 2.90 | 2.61 | 3.42 | 2.98 |
| 39 | 1.78 | Au 86% | 3.32 | 2.69 | 3.39 | 3.13 |
| 40 | 1.80 | Au 86% | 3.70 | 2.14 | 2.95 | 2.93 |
| 41 | 1.82 | Au 90% | 2.69 | 2.62 | 3.15 | 2.82 |
| 42 | 1.84 | Au 89% | 3.51 | 2.36 | 3.93 | 3.27 |
| 43 | 1.85 | Au 84% | 3.33 | 2.17 | 3.60 | 3.03 |
| 44 | 1.86 | Au 81% | 3.01 | 2.16 | 3.44 | 2.87 |
| 45 | 1.87 | Au 83% | 3.01 | 2.16 | 3.44 | 2.87 |
| 46 | 1.88 | Au 82% | 2.93 | 2.13 | 3.25 | 2.77 |
| 47 | 1.91 | Au 79% | 2.77 | 2.53 | 3.12 | 2.81 |
| 48 | 1.91 | Au 82% | 2.77 | 2.53 | 3.12 | 2.81 |
| 49 | 1.91 | Au 77% | 2.77 | 2.53 | 3.12 | 2.81 |
| 50 | 1.94 | Au 83% | 3.33 | 3.48 | 3.05 | 3.29 |
| 51 | 1.94 | Au 83% | 2.75 | 3.01 | 2.71 | 2.82 |
| 52 | 1.96 | Au 83% | 3.42 | 2.46 | 3.09 | 2.99 |
| 53 | 1.98 | Au 85% | 2.87 | 2.51 | 2.71 | 2.70 |
| 54 | 1.99 | Au 86% | 2.75 | 2.86 | 3.25 | 2.95 |
| 55 | 2.00 | Au 84% | 3.31 | 2.64 | 2.26 | 2.74 |
| 56 | 2.01 | Au 90% | 2.71 | 2.93 | 2.63 | 2.75 |
| 57 | 2.05 | Au 86% | 2.71 | 3.45 | 2.99 | 3.05 |
| 58 | 2.06 | Au 86% | 2.43 | 3.47 | 2.90 | 2.93 |
| 59 | 2.08 | Au 86% | 3.70 | 2.93 | 3.63 | 3.42 |
| 60 | 2.10 | Au 87% | 3.50 | 3.55 | 2.93 | 3.33 |
| 61 | 2.12 | Au 86% | 2.96 | 3.39 | 3.26 | 3.20 |
| 62 | 2.12 | Au 88% | 2.53 | 3.33 | 3.91 | 3.26 |
| 63 | 2.13 | Au 86% | 2.66 | 2.77 | 3.56 | 3.00 |
| 64 | 2.16 | Au 87% | 2.97 | 2.79 | 3.57 | 3.11 |
| 65 | 2.16 | Au 86% | 2.79 | 3.18 | 3.52 | 3.17 |
| 66 | 2.17 | Au 81% | 3.02 | 2.53 | 3.76 | 3.10 |
| 67 | 2.19 | Au 85% | 2.66 | 3.31 | 4.03 | 3.34 |
| 68 | 2.20 | Au 86% | 3.38 | 2.97 | 3.51 | 3.29 |
| 69 | 2.21 | Au 94% | 3.45 | 2.77 | 2.52 | 2.91 |
| 70 | 2.24 | Au 82% | 3.24 | 3.00 | 3.47 | 3.24 |
| 71 | 2.26 | Au 86% | 3.41 | 3.37 | 3.22 | 3.33 |
| 72 | 2.30 | Au 90% | 2.80 | 2.94 | 3.39 | 3.04 |
| 73 | 2.30 | Au 92% | 2.80 | 2.94 | 3.39 | 3.04 |
| 74 | 2.31 | Au 91% | 2.80 | 2.94 | 3.39 | 3.04 |
| 75 | 2.32 | Au 86% | 3.37 | 2.49 | 3.79 | 3.22 |
| 76 | 2.33 | Au 89% | 3.37 | 2.49 | 3.79 | 3.22 |
| 77 | 2.34 | Au 82% | 2.93 | 2.93 | 4.10 | 3.32 |
| 78 | 2.36 | Au 81% | 3.24 | 3.04 | 3.62 | 3.30 |
| 79 | 2.38 | Au 85% | 4.01 | 3.34 | 2.93 | 3.43 |
| 80 | 2.41 | Au 80% | 3.62 | 3.33 | 3.49 | 3.48 |
| 81 | 2.44 | Au 84% | 4.10 | 2.47 | 2.96 | 3.18 |
| 82 | 2.45 | Au 82% | 3.74 | 3.17 | 2.78 | 3.23 |
| 83 | 2.48 | Au 85% | 3.22 | 2.89 | 3.62 | 3.24 |
| 84 | 2.49 | Au 82% | 3.29 | 3.27 | 3.42 | 3.33 |
| 85 | 2.52 | Au 85% | 2.90 | 2.74 | 3.50 | 3.04 |
| 86 | 2.53 | Au 79% | 3.08 | 2.36 | 3.63 | 3.02 |
| 87 | 2.56 | Au 86% | 3.72 | 3.15 | 3.14 | 3.34 |
| 88 | 2.57 | Au 85% | 3.39 | 2.94 | 3.30 | 3.21 |
| 89 | 2.58 | Au 89% | 3.28 | 2.77 | 3.55 | 3.20 |
| 90 | 2.59 | Au 79% | 3.29 | 3.02 | 3.41 | 3.24 |
| 91 | 2.60 | Au 83% | 3.33 | 2.79 | 3.02 | 3.05 |
| 92 | 2.63 | Au 89% | 2.85 | 2.84 | 3.86 | 3.18 |
| 93 | 2.63 | Au 92% | 3.25 | 3.19 | 3.81 | 3.42 |
| 94 | 2.66 | Au 86% | 3.58 | 2.54 | 3.03 | 3.05 |
| 95 | 2.71 | Au 89% | 3.14 | 3.03 | 2.96 | 3.04 |
| 96 | 2.78 | Au 74% | 2.65 | 2.55 | 3.81 | 3.00 |
| 97 | 2.81 | Au 80% | 2.97 | 3.25 | 3.37 | 3.20 |
| 98 | 2.84 | Au 78% | 3.53 | 3.16 | 2.77 | 3.15 |
| 99 | 2.87 | Au 79% | 3.46 | 2.92 | 3.36 | 3.25 |
| 100 | 2.96 | Au 71% | 3.47 | 2.92 | 3.46 | 3.28 |
| 101 | 2.97 | Au 60% | 3.04 | 2.59 | 3.28 | 2.97 |
| 102 | 2.98 | Au 61% | 3.24 | 2.95 | 3.26 | 3.15 |
| 103 | 3.00 | Au 74% | 3.73 | 2.29 | 2.99 | 3.00 |
| 104 | 3.02 | Au 69% | 3.55 | 2.76 | 2.81 | 3.04 |
| 105 | 3.04 | Au 75% | 3.94 | 2.84 | 2.78 | 3.19 |
| 106 | 3.06 | Au 67% | 3.48 | 2.76 | 2.88 | 3.04 |
| 107 | 3.09 | Au 65% | 3.15 | 2.65 | 3.15 | 2.98 |
| 108 | 3.11 | Au 67% | 3.63 | 2.92 | 2.53 | 3.02 |
| 109 | 3.13 | Au 66% | 2.88 | 3.02 | 3.24 | 3.05 |
| 110 | 3.16 | Au 72% | 3.23 | 2.85 | 2.75 | 2.94 |
| 111 | 3.17 | Au 72% | 3.50 | 2.85 | 2.94 | 3.10 |
| 112 | 3.22 | Au 66% | 3.62 | 3.06 | 2.30 | 2.99 |
| 113 | 3.25 | Au 78% | 3.21 | 2.84 | 3.34 | 3.13 |
| 114 | 3.29 | Au 60% | 3.01 | 2.54 | 3.06 | 2.87 |
| 115 | 3.36 | Au 72% | 3.07 | 2.93 | 3.21 | 3.07 |
| 116 | 3.37 | Au 74% | 3.05 | 2.88 | 3.31 | 3.08 |
| 117 | 3.38 | Au 70% | 3.08 | 3.35 | 2.77 | 3.07 |
| 118 | 3.42 | Au 63% | 2.66 | 2.82 | 2.86 | 2.78 |
| 119 | 3.47 | Au 69% | 3.08 | 2.89 | 2.88 | 2.95 |
| 120 | 3.52 | Au 55% | 2.64 | 3.16 | 2.67 | 2.83 |
| 121 | 3.59 | Au 50% | 3.01 | 2.91 | 2.73 | 2.88 |
| 122 | 3.62 | Au 49% | 3.06 | 2.77 | 2.71 | 2.84 |
| 123 | 3.68 | Au 52% | 3.05 | 2.63 | 2.87 | 2.85 |
| 124 | 3.71 | Au 50% | 2.94 | 2.55 | 2.87 | 2.79 |
| 125 | 3.77 | Au 47% | 2.58 | 2.92 | 2.92 | 2.81 |
| 126 | 3.83 | Au 41% | 2.33 | 3.08 | 2.85 | 2.76 |
| 127 | 3.84 | Zn 67% | 2.13 | 3.17 | 2.15 | 2.48 |
| 128 | 3.91 | Zn 86% | 1.74 | 3.24 | 1.74 | 2.24 |
| 129 | 3.92 | Ag 44% | 2.83 | 2.21 | 2.98 | 2.67 |
| 130 | 4.03 | Zn 78% | 0.40 | 3.59 | 3.08 | 2.36 |
| 131 | 4.05 | Ag 46% | 2.72 | 2.63 | 2.85 | 2.73 |
| 132 | 4.07 | Zn 75% | 1.87 | 3.37 | 2.12 | 2.45 |
| 133 | 4.12 | Zn 52% | 2.15 | 2.96 | 2.04 | 2.39 |
| 134 | 4.16 | Ag 40% | 2.18 | 2.65 | 2.71 | 2.51 |
| 135 | 4.17 | Ag 59% | 3.03 | 2.69 | 1.99 | 2.57 |
| 136 | 4.23 | Zn 81% | 2.52 | 3.16 | 0.98 | 2.22 |
| 137 | 4.25 | Ag 50% | 2.25 | 2.42 | 3.30 | 2.66 |
| 138 | 4.34 | Ag 69% | 2.53 | 3.19 | 2.00 | 2.58 |
| 139 | 4.41 | Zn 60% | 1.64 | 2.79 | 2.65 | 2.36 |
| 140 | 4.48 | Zn 61% | 1.59 | 2.71 | 2.59 | 2.30 |
| 141 | 4.57 | Zn 93% | 1.65 | 2.93 | 2.57 | 2.38 |
| 142 | 4.57 | Zn 81% | 1.65 | 2.93 | 2.57 | 2.38 |
| 143 | 4.67 | Zn 81% | 0.93 | 2.81 | 2.82 | 2.19 |
| 144 | 4.77 | Zn 74% | 1.81 | 2.82 | 1.96 | 2.20 |
| 145 | 4.78 | Zn 77% | 2.03 | 2.51 | 2.13 | 2.23 |
| 146 | 4.92 | Zn 81% | 1.98 | 2.71 | 1.88 | 2.19 |
| 147 | 4.95 | Zn 83% | 2.25 | 2.60 | 1.56 | 2.13 |
| 148 | 4.99 | Zn 81% | 2.07 | 2.61 | 1.66 | 2.11 |
| 149 | 5.01 | Zn 79% | 2.44 | 2.51 | 2.02 | 2.32 |
| 150 | 5.02 | Zn 80% | 2.44 | 2.51 | 2.02 | 2.32 |
| 151 | 5.06 | Zn 81% | 2.44 | 2.49 | 1.40 | 2.11 |
| 152 | 5.11 | Zn 80% | 2.48 | 2.47 | 2.14 | 2.37 |
| 153 | 5.15 | Zn 81% | 2.36 | 2.21 | 2.31 | 2.29 |
| 154 | 5.18 | Zn 76% | 2.34 | 2.40 | 2.27 | 2.34 |
| 155 | 5.22 | Zn 73% | 2.13 | 2.47 | 2.33 | 2.31 |
| 156 | 5.24 | Zn 77% | 2.12 | 2.51 | 2.33 | 2.32 |
| 157 | 5.26 | Zn 80% | 2.27 | 2.43 | 2.20 | 2.30 |
| 158 | 5.28 | Zn 81% | 2.20 | 2.26 | 2.34 | 2.27 |
| 159 | 5.30 | Zn 79% | 2.09 | 2.50 | 2.05 | 2.21 |
| 160 | 5.33 | Zn 81% | 2.15 | 2.35 | 2.10 | 2.20 |
| 161 | 5.34 | Zn 79% | 1.93 | 2.37 | 2.13 | 2.14 |
| 162 | 5.35 | Zn 82% | 2.12 | 2.38 | 1.89 | 2.13 |
| 163 | 5.38 | Zn 84% | 1.93 | 2.41 | 1.69 | 2.01 |
| 164 | 5.39 | Zn 82% | 2.13 | 2.29 | 1.98 | 2.13 |
| 165 | 5.42 | Zn 84% | 2.07 | 2.29 | 1.80 | 2.05 |
| 166 | 5.50 | Zn 83% | 2.22 | 2.13 | 1.48 | 1.94 |
| 167 | 5.60 | Zn 86% | 1.65 | 2.20 | 1.98 | 1.94 |
| 168 | 5.63 | Zn 86% | 1.54 | 2.19 | 2.05 | 1.92 |
| 169 | 6.68 | Na 95% | 2.37 | 2.08 | 2.13 | 2.19 |
| 170 | 6.85 | Na 94% | 1.14 | 2.82 | 2.10 | 2.02 |
| 171 | 6.95 | Na 94% | 2.59 | 1.59 | 1.49 | 1.89 |
| 172 | 7.06 | Na 96% | 2.46 | 1.58 | 1.85 | 1.96 |
| 173 | 7.09 | Na 95% | 2.41 | 1.32 | 2.03 | 1.92 |
| 174 | 7.15 | Na 95% | 1.88 | 1.39 | 2.73 | 2.00 |
| 175 | 7.21 | Na 96% | 2.09 | 2.23 | 1.64 | 1.99 |
| 176 | 7.23 | Na 95% | 1.31 | 1.52 | 2.52 | 1.78 |
| 177 | 7.28 | Na 96% | 2.14 | 1.80 | 1.79 | 1.91 |
| 178 | 7.39 | Na 96% | 1.95 | 2.17 | 1.60 | 1.91 |
| 179 | 7.43 | Na 95% | 1.96 | 1.55 | 2.31 | 1.94 |
| 180 | 7.64 | Na 96% | 1.72 | 2.51 | 1.49 | 1.91 |

Over the whole mesh, with the branches numbered by frequency at each wave vector:

| Branch | Range (THz) | Mean γ | Its standard deviation | Heat capacity at 300 K (k) | Mostly |
| --- | --- | --- | --- | --- | --- |
| 1 | 0.11 to 0.80 | 3.36 | 0.36 | 0.999 | Au 77% |
| 2 | 0.14 to 0.85 | 3.38 | 0.30 | 0.999 | Au 77% |
| 3 | 0.33 to 1.05 | 3.32 | 0.32 | 0.999 | Au 77% |
| 4 | 0.73 to 1.10 | 3.35 | 0.29 | 0.998 | Au 77% |
| 5 | 0.84 to 1.15 | 3.39 | 0.33 | 0.998 | Au 76% |
| 6 | 0.89 to 1.18 | 3.39 | 0.28 | 0.998 | Au 76% |
| 7 | 0.97 to 1.22 | 3.36 | 0.26 | 0.997 | Au 76% |
| 8 | 1.02 to 1.25 | 3.36 | 0.28 | 0.997 | Au 75% |
| 9 | 1.04 to 1.27 | 3.40 | 0.26 | 0.997 | Au 75% |
| 10 | 1.13 to 1.31 | 3.34 | 0.22 | 0.997 | Au 75% |
| 11 | 1.17 to 1.33 | 3.26 | 0.28 | 0.997 | Au 75% |
| 12 | 1.19 to 1.36 | 3.24 | 0.27 | 0.996 | Au 75% |
| 13 | 1.24 to 1.41 | 3.21 | 0.24 | 0.996 | Au 76% |
| 14 | 1.25 to 1.43 | 3.15 | 0.24 | 0.996 | Au 76% |
| 15 | 1.28 to 1.44 | 3.16 | 0.22 | 0.996 | Au 77% |
| 16 | 1.32 to 1.46 | 3.16 | 0.23 | 0.996 | Au 78% |
| 17 | 1.34 to 1.49 | 3.11 | 0.21 | 0.996 | Au 79% |
| 18 | 1.37 to 1.49 | 3.10 | 0.25 | 0.996 | Au 80% |
| 19 | 1.39 to 1.52 | 3.13 | 0.21 | 0.995 | Au 81% |
| 20 | 1.41 to 1.53 | 3.17 | 0.21 | 0.995 | Au 81% |
| 21 | 1.46 to 1.55 | 3.13 | 0.20 | 0.995 | Au 81% |
| 22 | 1.49 to 1.57 | 3.14 | 0.23 | 0.995 | Au 81% |
| 23 | 1.52 to 1.59 | 3.15 | 0.22 | 0.995 | Au 81% |
| 24 | 1.52 to 1.62 | 3.12 | 0.22 | 0.995 | Au 81% |
| 25 | 1.54 to 1.63 | 3.13 | 0.22 | 0.995 | Au 81% |
| 26 | 1.58 to 1.66 | 3.10 | 0.19 | 0.994 | Au 82% |
| 27 | 1.59 to 1.67 | 3.14 | 0.16 | 0.994 | Au 82% |
| 28 | 1.61 to 1.69 | 3.13 | 0.16 | 0.994 | Au 82% |
| 29 | 1.62 to 1.73 | 3.12 | 0.15 | 0.994 | Au 82% |
| 30 | 1.64 to 1.73 | 3.16 | 0.19 | 0.994 | Au 82% |
| 31 | 1.65 to 1.74 | 3.10 | 0.18 | 0.994 | Au 82% |
| 32 | 1.67 to 1.76 | 3.10 | 0.15 | 0.994 | Au 83% |
| 33 | 1.68 to 1.78 | 3.08 | 0.17 | 0.994 | Au 83% |
| 34 | 1.70 to 1.79 | 3.06 | 0.14 | 0.994 | Au 83% |
| 35 | 1.72 to 1.80 | 3.08 | 0.15 | 0.993 | Au 83% |
| 36 | 1.74 to 1.82 | 3.08 | 0.13 | 0.993 | Au 84% |
| 37 | 1.76 to 1.82 | 3.06 | 0.10 | 0.993 | Au 84% |
| 38 | 1.77 to 1.84 | 3.04 | 0.11 | 0.993 | Au 84% |
| 39 | 1.78 to 1.85 | 3.04 | 0.11 | 0.993 | Au 84% |
| 40 | 1.79 to 1.86 | 3.04 | 0.12 | 0.993 | Au 84% |
| 41 | 1.81 to 1.87 | 3.01 | 0.13 | 0.993 | Au 84% |
| 42 | 1.82 to 1.88 | 3.01 | 0.13 | 0.993 | Au 84% |
| 43 | 1.83 to 1.90 | 2.99 | 0.12 | 0.993 | Au 84% |
| 44 | 1.83 to 1.91 | 2.96 | 0.12 | 0.992 | Au 84% |
| 45 | 1.85 to 1.92 | 2.98 | 0.12 | 0.992 | Au 84% |
| 46 | 1.87 to 1.93 | 2.95 | 0.12 | 0.992 | Au 84% |
| 47 | 1.87 to 1.95 | 2.95 | 0.12 | 0.992 | Au 85% |
| 48 | 1.89 to 1.95 | 3.00 | 0.11 | 0.992 | Au 85% |
| 49 | 1.90 to 1.96 | 2.97 | 0.12 | 0.992 | Au 85% |
| 50 | 1.91 to 1.98 | 2.96 | 0.11 | 0.992 | Au 85% |
| 51 | 1.92 to 1.99 | 2.97 | 0.12 | 0.992 | Au 86% |
| 52 | 1.93 to 2.01 | 2.98 | 0.12 | 0.992 | Au 86% |
| 53 | 1.94 to 2.02 | 2.99 | 0.10 | 0.992 | Au 86% |
| 54 | 1.95 to 2.03 | 2.98 | 0.10 | 0.992 | Au 86% |
| 55 | 1.97 to 2.04 | 2.98 | 0.11 | 0.991 | Au 86% |
| 56 | 1.98 to 2.05 | 2.98 | 0.13 | 0.991 | Au 86% |
| 57 | 1.99 to 2.07 | 2.97 | 0.12 | 0.991 | Au 87% |
| 58 | 2.00 to 2.08 | 3.00 | 0.13 | 0.991 | Au 87% |
| 59 | 2.02 to 2.09 | 3.01 | 0.12 | 0.991 | Au 87% |
| 60 | 2.04 to 2.10 | 3.02 | 0.12 | 0.991 | Au 87% |
| 61 | 2.05 to 2.11 | 3.04 | 0.11 | 0.991 | Au 87% |
| 62 | 2.06 to 2.13 | 3.07 | 0.10 | 0.991 | Au 86% |
| 63 | 2.08 to 2.15 | 3.09 | 0.11 | 0.991 | Au 86% |
| 64 | 2.10 to 2.16 | 3.11 | 0.10 | 0.990 | Au 86% |
| 65 | 2.11 to 2.18 | 3.13 | 0.09 | 0.990 | Au 86% |
| 66 | 2.13 to 2.19 | 3.13 | 0.10 | 0.990 | Au 86% |
| 67 | 2.14 to 2.21 | 3.15 | 0.09 | 0.990 | Au 86% |
| 68 | 2.15 to 2.22 | 3.15 | 0.08 | 0.990 | Au 85% |
| 69 | 2.17 to 2.25 | 3.18 | 0.09 | 0.990 | Au 85% |
| 70 | 2.18 to 2.26 | 3.17 | 0.07 | 0.990 | Au 85% |
| 71 | 2.20 to 2.28 | 3.19 | 0.10 | 0.989 | Au 85% |
| 72 | 2.22 to 2.29 | 3.17 | 0.08 | 0.989 | Au 85% |
| 73 | 2.23 to 2.30 | 3.16 | 0.09 | 0.989 | Au 86% |
| 74 | 2.24 to 2.31 | 3.16 | 0.09 | 0.989 | Au 86% |
| 75 | 2.26 to 2.33 | 3.16 | 0.08 | 0.989 | Au 85% |
| 76 | 2.27 to 2.35 | 3.21 | 0.08 | 0.989 | Au 85% |
| 77 | 2.28 to 2.36 | 3.21 | 0.08 | 0.989 | Au 84% |
| 78 | 2.30 to 2.38 | 3.23 | 0.08 | 0.988 | Au 84% |
| 79 | 2.32 to 2.39 | 3.22 | 0.09 | 0.988 | Au 84% |
| 80 | 2.34 to 2.41 | 3.23 | 0.09 | 0.988 | Au 84% |
| 81 | 2.35 to 2.44 | 3.22 | 0.09 | 0.988 | Au 83% |
| 82 | 2.37 to 2.45 | 3.23 | 0.09 | 0.988 | Au 84% |
| 83 | 2.39 to 2.49 | 3.22 | 0.09 | 0.987 | Au 83% |
| 84 | 2.40 to 2.50 | 3.22 | 0.09 | 0.987 | Au 83% |
| 85 | 2.42 to 2.52 | 3.21 | 0.09 | 0.987 | Au 83% |
| 86 | 2.44 to 2.53 | 3.23 | 0.08 | 0.987 | Au 82% |
| 87 | 2.47 to 2.56 | 3.23 | 0.08 | 0.987 | Au 82% |
| 88 | 2.49 to 2.58 | 3.24 | 0.08 | 0.986 | Au 82% |
| 89 | 2.51 to 2.59 | 3.22 | 0.08 | 0.986 | Au 82% |
| 90 | 2.53 to 2.62 | 3.21 | 0.07 | 0.986 | Au 82% |
| 91 | 2.56 to 2.64 | 3.21 | 0.08 | 0.986 | Au 82% |
| 92 | 2.59 to 2.67 | 3.21 | 0.07 | 0.985 | Au 83% |
| 93 | 2.61 to 2.69 | 3.19 | 0.07 | 0.985 | Au 82% |
| 94 | 2.65 to 2.73 | 3.16 | 0.07 | 0.985 | Au 82% |
| 95 | 2.68 to 2.77 | 3.15 | 0.08 | 0.984 | Au 83% |
| 96 | 2.72 to 2.79 | 3.19 | 0.08 | 0.984 | Au 80% |
| 97 | 2.76 to 2.84 | 3.19 | 0.08 | 0.983 | Au 79% |
| 98 | 2.78 to 2.88 | 3.17 | 0.05 | 0.983 | Au 76% |
| 99 | 2.81 to 2.93 | 3.18 | 0.06 | 0.983 | Au 76% |
| 100 | 2.85 to 2.96 | 3.19 | 0.08 | 0.982 | Au 76% |
| 101 | 2.87 to 3.00 | 3.18 | 0.06 | 0.982 | Au 75% |
| 102 | 2.90 to 3.01 | 3.17 | 0.06 | 0.981 | Au 74% |
| 103 | 2.91 to 3.05 | 3.15 | 0.07 | 0.981 | Au 74% |
| 104 | 2.94 to 3.07 | 3.13 | 0.05 | 0.981 | Au 73% |
| 105 | 2.99 to 3.11 | 3.10 | 0.04 | 0.980 | Au 73% |
| 106 | 3.02 to 3.13 | 3.07 | 0.04 | 0.980 | Au 72% |
| 107 | 3.04 to 3.15 | 3.05 | 0.05 | 0.980 | Au 71% |
| 108 | 3.07 to 3.18 | 3.03 | 0.06 | 0.979 | Au 70% |
| 109 | 3.11 to 3.22 | 3.03 | 0.05 | 0.979 | Au 69% |
| 110 | 3.14 to 3.23 | 3.05 | 0.05 | 0.979 | Au 71% |
| 111 | 3.18 to 3.25 | 3.03 | 0.05 | 0.978 | Au 70% |
| 112 | 3.21 to 3.28 | 3.00 | 0.06 | 0.978 | Au 67% |
| 113 | 3.24 to 3.31 | 2.96 | 0.05 | 0.977 | Au 65% |
| 114 | 3.29 to 3.36 | 2.97 | 0.06 | 0.977 | Au 65% |
| 115 | 3.33 to 3.38 | 2.98 | 0.07 | 0.976 | Au 68% |
| 116 | 3.35 to 3.44 | 2.96 | 0.09 | 0.976 | Au 67% |
| 117 | 3.38 to 3.48 | 2.94 | 0.08 | 0.975 | Au 67% |
| 118 | 3.41 to 3.52 | 2.92 | 0.07 | 0.975 | Au 65% |
| 119 | 3.46 to 3.55 | 2.90 | 0.06 | 0.974 | Au 63% |
| 120 | 3.52 to 3.57 | 2.87 | 0.05 | 0.974 | Au 56% |
| 121 | 3.55 to 3.62 | 2.92 | 0.06 | 0.973 | Au 58% |
| 122 | 3.60 to 3.65 | 2.82 | 0.09 | 0.972 | Au 50% |
| 123 | 3.65 to 3.70 | 2.83 | 0.11 | 0.972 | Au 50% |
| 124 | 3.68 to 3.73 | 2.77 | 0.10 | 0.971 | Au 47% |
| 125 | 3.73 to 3.77 | 2.77 | 0.08 | 0.970 | Au 46% |
| 126 | 3.78 to 3.84 | 2.69 | 0.08 | 0.970 | Au 39% |
| 127 | 3.82 to 3.97 | 2.53 | 0.15 | 0.968 | Zn 50% |
| 128 | 3.88 to 4.01 | 2.61 | 0.13 | 0.968 | Ag 33% |
| 129 | 3.92 to 4.04 | 2.49 | 0.16 | 0.967 | Zn 52% |
| 130 | 3.96 to 4.07 | 2.44 | 0.11 | 0.966 | Zn 63% |
| 131 | 4.00 to 4.12 | 2.49 | 0.11 | 0.966 | Zn 50% |
| 132 | 4.05 to 4.15 | 2.46 | 0.10 | 0.965 | Zn 52% |
| 133 | 4.08 to 4.16 | 2.56 | 0.11 | 0.964 | Ag 39% |
| 134 | 4.12 to 4.18 | 2.53 | 0.09 | 0.964 | Ag 44% |
| 135 | 4.13 to 4.22 | 2.47 | 0.10 | 0.964 | Zn 38% |
| 136 | 4.15 to 4.28 | 2.45 | 0.09 | 0.963 | Zn 45% |
| 137 | 4.23 to 4.32 | 2.44 | 0.13 | 0.962 | Zn 47% |
| 138 | 4.28 to 4.35 | 2.45 | 0.09 | 0.961 | Zn 39% |
| 139 | 4.33 to 4.53 | 2.40 | 0.06 | 0.960 | Zn 52% |
| 140 | 4.35 to 4.64 | 2.27 | 0.05 | 0.959 | Zn 71% |
| 141 | 4.38 to 4.68 | 2.27 | 0.07 | 0.957 | Zn 72% |
| 142 | 4.48 to 4.73 | 2.23 | 0.07 | 0.956 | Zn 77% |
| 143 | 4.54 to 4.77 | 2.22 | 0.06 | 0.955 | Zn 79% |
| 144 | 4.64 to 4.83 | 2.24 | 0.07 | 0.953 | Zn 81% |
| 145 | 4.70 to 4.87 | 2.24 | 0.07 | 0.952 | Zn 80% |
| 146 | 4.80 to 4.90 | 2.28 | 0.10 | 0.951 | Zn 81% |
| 147 | 4.86 to 5.07 | 2.23 | 0.09 | 0.950 | Zn 81% |
| 148 | 4.91 to 5.08 | 2.28 | 0.09 | 0.949 | Zn 80% |
| 149 | 4.95 to 5.10 | 2.28 | 0.07 | 0.948 | Zn 80% |
| 150 | 4.98 to 5.13 | 2.30 | 0.07 | 0.947 | Zn 79% |
| 151 | 5.01 to 5.16 | 2.26 | 0.06 | 0.947 | Zn 80% |
| 152 | 5.05 to 5.19 | 2.23 | 0.07 | 0.946 | Zn 80% |
| 153 | 5.07 to 5.21 | 2.24 | 0.07 | 0.945 | Zn 80% |
| 154 | 5.10 to 5.22 | 2.25 | 0.07 | 0.945 | Zn 79% |
| 155 | 5.13 to 5.24 | 2.25 | 0.06 | 0.944 | Zn 79% |
| 156 | 5.16 to 5.26 | 2.24 | 0.04 | 0.944 | Zn 80% |
| 157 | 5.24 to 5.28 | 2.24 | 0.06 | 0.943 | Zn 79% |
| 158 | 5.24 to 5.29 | 2.24 | 0.06 | 0.943 | Zn 79% |
| 159 | 5.28 to 5.31 | 2.23 | 0.05 | 0.942 | Zn 80% |
| 160 | 5.29 to 5.33 | 2.22 | 0.05 | 0.942 | Zn 79% |
| 161 | 5.31 to 5.35 | 2.23 | 0.06 | 0.942 | Zn 78% |
| 162 | 5.32 to 5.38 | 2.16 | 0.04 | 0.941 | Zn 80% |
| 163 | 5.36 to 5.39 | 2.12 | 0.05 | 0.941 | Zn 82% |
| 164 | 5.38 to 5.42 | 2.07 | 0.05 | 0.940 | Zn 82% |
| 165 | 5.41 to 5.50 | 2.02 | 0.02 | 0.939 | Zn 84% |
| 166 | 5.45 to 5.56 | 1.96 | 0.02 | 0.938 | Zn 85% |
| 167 | 5.50 to 5.66 | 1.96 | 0.02 | 0.936 | Zn 85% |
| 168 | 5.54 to 5.73 | 1.90 | 0.02 | 0.935 | Zn 86% |
| 169 | 6.68 to 6.68 | 2.20 | 0.01 | 0.910 | Na 95% |
| 170 | 6.85 to 6.85 | 2.02 | 0.00 | 0.906 | Na 94% |
| 171 | 6.95 to 6.95 | 1.89 | 0.01 | 0.903 | Na 94% |
| 172 | 7.06 to 7.06 | 1.97 | 0.01 | 0.900 | Na 96% |
| 173 | 7.09 to 7.09 | 1.92 | 0.01 | 0.899 | Na 95% |
| 174 | 7.15 to 7.15 | 2.01 | 0.01 | 0.898 | Na 95% |
| 175 | 7.21 to 7.21 | 2.00 | 0.01 | 0.896 | Na 96% |
| 176 | 7.23 to 7.24 | 1.77 | 0.01 | 0.895 | Na 95% |
| 177 | 7.28 to 7.28 | 1.91 | 0.00 | 0.894 | Na 96% |
| 178 | 7.39 to 7.40 | 1.90 | 0.00 | 0.891 | Na 96% |
| 179 | 7.42 to 7.43 | 1.93 | 0.00 | 0.890 | Na 95% |
| 180 | 7.63 to 7.64 | 1.91 | 0.00 | 0.884 | Na 96% |

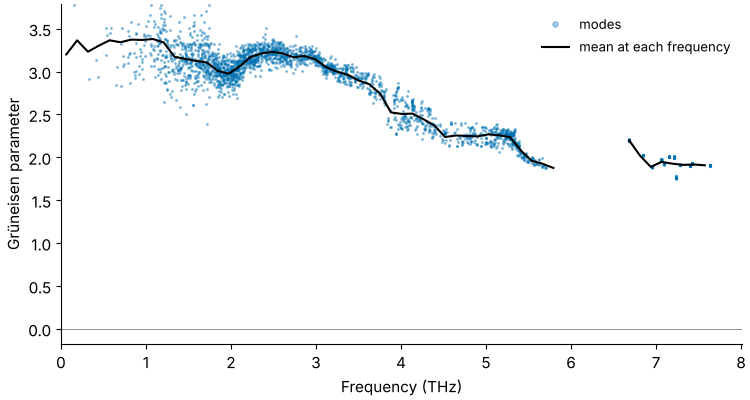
The volume Grüneisen parameters of 2,500 modes of S1779 picked at random from the mesh, of which 10 lie outside the plot. A positive one softens as the crystal swells. Modes with a negative one hold 0.0% of the heat capacity at 300 K.

#### Expansion to first order

Warming at a fixed cell builds up a thermal pressure, positive in compression, whose slope with temperature is Σ c·γᵢ/V over the modes, where c is a mode's heat capacity. Letting the cell yield turns that into α = S·Σ c·γ/V. At 300 K, Cv = 2.9213 k per atom and V = 16.644 Å³ per atom, so Cv/V = 2.4233 MPa/K.

| Direction | γ, weighted by heat capacity | Thermal pressure's slope (MPa/K) | α (10⁻⁶/K) |
| --- | --- | --- | --- |
| xx | 2.930 | 7.099 | 29.46 |
| yy | 2.733 | 6.622 | 0.79 |
| zz | 2.886 | 6.994 | 24.37 |
| yz | 0.073 | 0.176 | 21.66 |
| xz | 0.012 | 0.028 | 1.15 |
| xy | 0.005 | 0.011 | 0.44 |

The first three add up to a volume coefficient of 54.6×10⁻⁶/K, and the shears are engineering strains. The tensor's principal values are −3.4, 28.3, 29.8×10⁻⁶/K. Zero-point motion alone swells the static cell by 0.39% in volume. The heat capacity at constant pressure adds T·V·α·C·α, which is 0.1406 k per atom at 300 K.

| T (K) | γ = αBV/Cv | α along a (10⁻⁶/K) | along b | along c | α volume | Volume over the static one (%) | Cp (J/(K mol of atoms)) |
| --- | --- | --- | --- | --- | --- | --- | --- |
| 30 | 3.136 | 15.18 | −6.15 | 14.63 | 18.45 | 0.409 | 7.483 |
| 40 | 3.091 | 19.75 | −6.24 | 19.18 | 26.26 | 0.431 | 10.826 |
| 50 | 3.049 | 22.60 | −5.41 | 22.04 | 32.26 | 0.460 | 13.502 |
| 75 | 2.972 | 26.04 | −2.66 | 25.54 | 41.71 | 0.554 | 17.992 |
| 100 | 2.927 | 27.48 | −0.66 | 27.00 | 46.70 | 0.665 | 20.542 |
| 125 | 2.901 | 28.23 | 0.58 | 27.76 | 49.54 | 0.786 | 22.081 |
| 150 | 2.885 | 28.66 | 1.37 | 28.20 | 51.27 | 0.912 | 23.077 |
| 200 | 2.868 | 29.12 | 2.25 | 28.66 | 53.15 | 1.174 | 24.269 |
| 250 | 2.859 | 29.35 | 2.69 | 28.89 | 54.09 | 1.442 | 24.971 |
| 300 | 2.854 | 29.47 | 2.93 | 29.02 | 54.62 | 1.714 | 25.458 |
| 350 | 2.851 | 29.55 | 3.09 | 29.09 | 54.94 | 1.988 | 25.837 |
| 400 | 2.849 | 29.60 | 3.19 | 29.15 | 55.15 | 2.263 | 26.158 |
| 450 | 2.848 | 29.63 | 3.26 | 29.18 | 55.30 | 2.539 | 26.442 |
| 500 | 2.847 | 29.66 | 3.31 | 29.21 | 55.40 | 2.816 | 26.705 |
| 600 | 2.846 | 29.69 | 3.38 | 29.24 | 55.54 | 3.371 | 27.190 |
| 700 | 2.845 | 29.71 | 3.42 | 29.26 | 55.63 | 3.927 | 27.644 |
| 800 | 2.845 | 29.72 | 3.44 | 29.27 | 55.68 | 4.483 | 28.083 |
| 900 | 2.844 | 29.73 | 3.46 | 29.28 | 55.72 | 5.040 | 28.511 |

Under 30 K the mesh is too coarse for the few modes that count. By 1000 K the strain from warming has passed 1.7% in the mean or 3% in one direction, and a theory of first order gives no value.

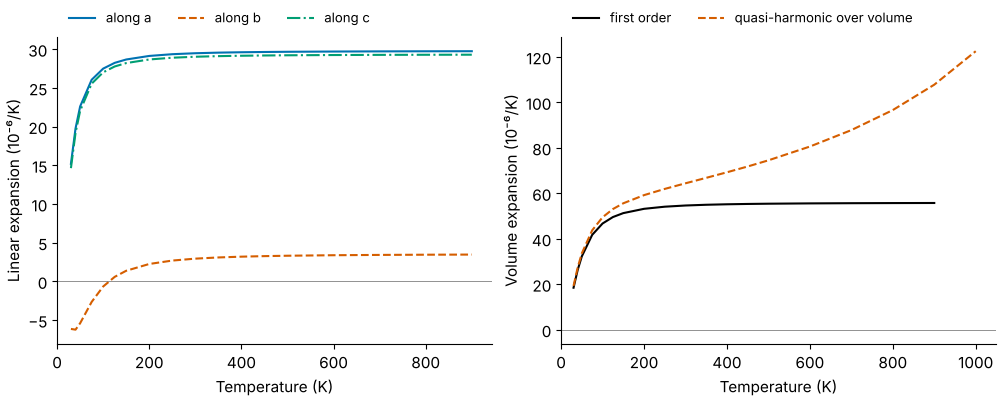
The coefficients of thermal expansion of S1779, along the conventional cell's axes to first order (left) and of its volume (right). The first-order curves end before the strain from warming passes 1.7% in the mean or 3% in one direction. The quasi-harmonic curve ends where its least free energy leaves the volumes in the fit, or at 1,000 K.

#### The quasi-harmonic approximation over volume

At each of these volumes the cell's shape and the atoms were relaxed in the static potential, and the phonons were calculated again. Energies are in meV per atom, the static one being measured from the static minimum.

| Change (%) | Volume (Å³/atom) | Static energy | Static pressure (GPa) | Lowest mode (THz) | Mean (THz) | Phonons' free energy at 0 K | 300 K | 600 K | 900 K | In the fit |
| --- | --- | --- | --- | --- | --- | --- | --- | --- | --- | --- |
| −3.5 | 16.061 | 8.75 | 5.017 | 0.13 | 3.452 | 21.41 | −55.00 | −219.37 | −423.91 | yes |
| −2.0 | 16.311 | 2.76 | 2.718 | 0.12 | 3.322 | 20.61 | −58.26 | −225.75 | −433.45 | yes |
| −1.0 | 16.477 | 0.67 | 1.311 | 0.12 | 3.237 | 20.08 | −60.46 | −230.09 | −439.93 | yes |
| 0.0 | 16.644 | 0.00 | 0.000 | 0.12 | 3.153 | 19.56 | −62.71 | −234.50 | −446.52 | yes |
| 1.0 | 16.810 | 0.64 | −1.222 | 0.11 | 3.071 | 19.05 | −64.98 | −238.97 | −453.22 | yes |
| 2.0 | 16.977 | 2.51 | −2.361 | 0.11 | 2.991 | 18.55 | −67.29 | −243.52 | −460.02 | yes |
| 3.5 | 17.226 | 7.43 | −3.922 | 0.10 | 2.874 | 17.83 | −70.77 | −250.38 | −470.28 | yes |
| 5.0 | 17.476 | 14.65 | −5.324 | 0.10 | 2.762 | 17.13 | −74.28 | −257.30 | −480.64 | yes |
| 7.0 | 17.809 | 27.46 | −6.964 | 0.09 | 2.619 | 16.25 | −79.06 | −266.76 | −494.79 | yes |
| 9.5 | 18.225 | 47.76 | −8.488 | 0.07 | 2.458 | 15.25 | −85.35 | −279.20 | −513.42 | yes |

The static energy is fitted by a third-order Birch–Murnaghan curve, which gives the calculated pressures within 0.17 GPa, and the phonons' free energy by a parabola, which misses it at 300 K by at most 0.061 meV per atom. Their sum F is least at the equilibrium volume. There B = V·∂²F/∂V², α = (∂s/∂V)/B with s the entropy, and Cp = Cv + T·V·B·α².

| T (K) | Volume (Å³/atom) | B (GPa) | α volume (10⁻⁶/K) | The same to first order | Cp (J/(K mol of atoms)) |
| --- | --- | --- | --- | --- | --- |
| 0 | 16.7082 | 124.9 | 0.0 | 0.0 | 0.000 |
| 50 | 16.7206 | 123.6 | 33.6 | 32.3 | 13.666 |
| 75 | 16.7369 | 122.4 | 43.7 | 41.7 | 18.141 |
| 100 | 16.7563 | 121.1 | 49.4 | 46.7 | 20.680 |
| 125 | 16.7780 | 119.8 | 53.1 | 49.5 | 22.214 |
| 150 | 16.8007 | 118.5 | 55.6 | 51.3 | 23.212 |
| 200 | 16.8494 | 115.7 | 59.2 | 53.2 | 24.430 |
| 250 | 16.9002 | 112.9 | 61.9 | 54.1 | 25.181 |
| 300 | 16.9538 | 110.1 | 64.4 | 54.6 | 25.742 |
| 350 | 17.0095 | 107.2 | 66.8 | 54.9 | 26.220 |
| 400 | 17.0674 | 104.2 | 69.2 | 55.2 | 26.666 |
| 450 | 17.1274 | 101.3 | 71.8 | 55.3 | 27.107 |
| 500 | 17.1902 | 98.2 | 74.5 | 55.4 | 27.558 |
| 600 | 17.3238 | 92.0 | 80.5 | 55.5 | 28.540 |
| 700 | 17.4704 | 85.5 | 87.8 | 55.6 | 29.695 |
| 800 | 17.6316 | 78.7 | 96.6 | 55.7 | 31.106 |
| 900 | 17.8122 | 71.5 | 107.8 | 55.7 | 32.905 |
| 1000 | 18.0178 | 63.9 | 122.5 | none | 35.300 |

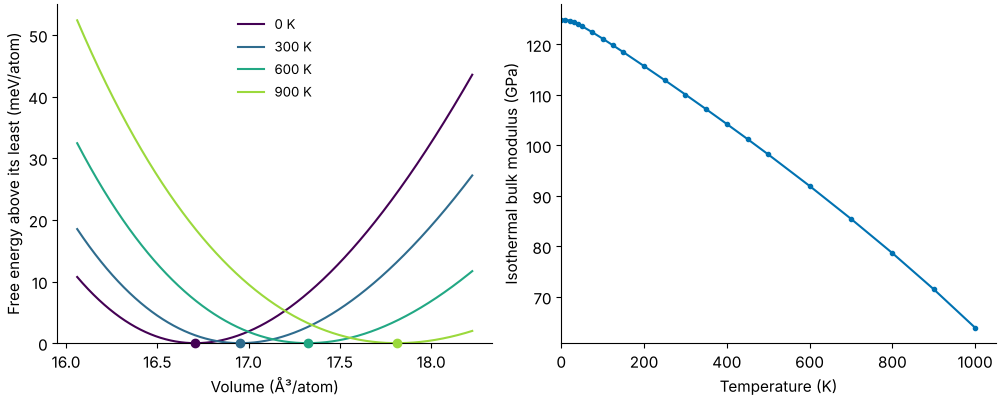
The fitted quasi-harmonic free energy of S1779 against volume, each curve measured from its own lowest value, with a dot on each minimum that lies inside the range (left). The bulk modulus is the curvature at the minimum (right).

#### Error bars

The first-order calculation was repeated with a supercell of 1020 atoms, a mesh of 6×4×4 and strains of ±1.0%. Its lowest mode is 0.16 THz. At 300 K the two runs give the following.

| Run | α along a (10⁻⁶/K) | along b | along c | α volume | γ = αBV/Cv | Static B (GPa) | Cp (J/(K mol of atoms)) | Entropy (J/(K mol of atoms)) |
| --- | --- | --- | --- | --- | --- | --- | --- | --- |
| Main | 29.47 | 2.93 | 29.02 | 54.62 | 2.85 | 126.65 | 25.46 | 45.78 |
| Repeated | 29.05 | 3.44 | 28.65 | 54.57 | 2.85 | 126.73 | 25.45 | 45.78 |

The fit over volume was repeated without an outer volume.

| Fit | B (GPa) | α volume (10⁻⁶/K) |
| --- | --- | --- |
| All volumes | 110.07 | 64.38 |
| Without the smallest | 110.28 | 64.25 |
| Without the largest | 110.59 | 63.98 |

| Value | Source | Arithmetic | Change |
| --- | --- | --- | --- |
| Volume expansion, first order (10⁻⁶/K) | supercell, mesh and strain | 54.57 − 54.62 | −0.05 |
| Volume expansion, first order (10⁻⁶/K) | the two theories | 64.38 − 54.62 | 9.76 |
| Volume expansion, quasi-harmonic over volume (10⁻⁶/K) | the two theories | 54.62 − 64.38 | −9.76 |
| Volume expansion, quasi-harmonic over volume (10⁻⁶/K) | the fit's range | 63.98 − 64.38 | −0.40 |
| Grüneisen parameter, αBV/Cv | supercell, mesh and strain | 2.85 − 2.85 | 0.00 |
| Grüneisen parameter, αBV/Cv | the two theories | 9.76 × 0.0523, which is BV/Cv in 10⁶ K | 0.51 |
| Cp (J/(K mol of atoms)) | supercell, mesh and strain | 25.45 − 25.46 | −0.01 |
| Cp (J/(K mol of atoms)) | the expansion's bar | 2 × 9.76/61.48 × 1.17, which is Cp − Cv; 61.48 is the sum of the principal expansions without their signs | 0.37 |
| Vibrational entropy (J/(K mol of atoms)) | supercell, mesh and strain | 45.78 − 45.78 | 0.00 |
| Static bulk modulus (GPa) | supercell, mesh and strain | 126.73 − 126.65 | 0.08 |
| Bulk modulus, quasi-harmonic over volume (GPa) | the fit's range | 110.59 − 110.07 | 0.52 |

A value's bar is the root of the sum of the squares of its changes, and at least one in the last place that is printed.

### The polymorph's values

| At 300 K | Value | Error bar | The bar covers |
| --- | --- | --- | --- |
| Volume expansion, first order (10⁻⁶/K) | 54.6 | ±9.8 | supercell, mesh and strain; the two theories |
| Volume expansion, quasi-harmonic over volume (10⁻⁶/K) | 64.4 | ±9.8 | the two theories; the fit's range |
| Grüneisen parameter, αBV/Cv | 2.85 | ±0.51 | supercell, mesh and strain; the two theories |
| Cp (J/(K mol of atoms)) | 25.46 | ±0.37 | supercell, mesh and strain; the expansion's bar |
| Vibrational entropy (J/(K mol of atoms)) | 45.78 | ±0.01 | supercell, mesh and strain |
| Static bulk modulus (GPa) | 126.6 | ±0.1 | supercell, mesh and strain |
| Bulk modulus, quasi-harmonic over volume (GPa) | 110.1 | ±0.5 | the fit's range |
| Cp (J/(g K)) | 0.164 | ±0.002 | supercell, mesh and strain; the expansion's bar |
| Debye temperature of the hot limit, from the mean square frequency (K) | 221 | not calculated | nothing |

The linear expansion of S1779 at 300 K, to first order and in 10⁻⁶/K, is:

| Run | Along a | Along b | Along c | Least principal value | Middle | Greatest |
| --- | --- | --- | --- | --- | --- | --- |
| Main | 29.5 | 2.9 | 29.0 | −3.4 | 28.3 | 29.8 |
| Repeated with other settings | 29.1 | 3.4 | 28.7 | −2.6 | 27.6 | 29.5 |

As a test, six supercells were drawn from the harmonic phonons' own distribution of displacements, with zero-point motion. This is the rms force that the harmonic constants miss in them, as a share of the whole, at the first of 100, 300 and 600 K where it passes 40%. The test's supercell is smaller than the phonons', and has harmonic constants of its own. A large share need not shift an element's mean frequency much.

| T (K) | All atoms of S1779 | Na | Zn | Ag | Au | Hg | Tl |
| --- | --- | --- | --- | --- | --- | --- | --- |
| 600 | 44% | 30% | 41% | 40% | 46% | 40% | 36% |

No bar covers anharmonicity beyond the quasi-harmonic level or the functional's error. In S1779 44% of the rms force at 600 K isn't harmonic, so its values at that temperature and above are rough. No separate long-range electric term is added to the phonons, so the splitting of longitudinal from transverse optical modes is missing at Γ and rough near it. Values above room temperature assume that the phase survives. The electrons' heat capacity is left out.

## Thermal conductivity of the lattice of polymorph S1779

The phonons here are calculated in the learned interatomic potential that was used for the structure search.

Phonons carry heat in two ways. Each mode travels as a particle until it is scattered, which gives κ = Σ c·v·v·τ/V from its heat capacity c, group velocity v and lifetime τ. Where branches lie closer together than their widths, heat also passes between them like a wave. That second part, the coherence, comes from the terms of the Green–Kubo formula that join two different branches at one wave vector, each weighted by a Lorentzian of their difference in frequency with the sum of their widths. It is negligible in simple crystals, but its share grows with temperature, and it can dominate in large or soft cells. Both need the modes' widths, and so the cubic part of the energy.

### Polymorph S1779

The structure (60 atoms in the primitive cell) is at rest in the potential, and its harmonic constants come from a supercell of 2580 atoms.

#### How anharmonic it is

Six supercells were drawn at each temperature from the harmonic phonons' own distribution of displacements, with zero-point motion and without modes under 0.3 THz. The measure is the rms of the force that the harmonic constants miss, over the rms of the whole force. The test's supercell is smaller than the phonons', and has harmonic constants of its own. Perturbation theory is taken here to be rough where that passes 0.4.

| T (K) | All atoms | Na | Zn | Ag | Au | Hg | Tl |
| --- | --- | --- | --- | --- | --- | --- | --- |
| 100 | 0.188 | 0.114 | 0.184 | 0.169 | 0.200 | 0.175 | 0.170 |
| 300 | 0.313 | 0.188 | 0.325 | 0.296 | 0.322 | 0.296 | 0.249 |
| 600 | 0.437 | 0.297 | 0.412 | 0.404 | 0.460 | 0.403 | 0.359 |

#### Third-order force constants

Each atom of the primitive cell was moved by ±0.03 Å along each axis, together with each atom within 5.49 Å of it, in a supercell of 120 atoms. That took 96,336 supercells. From the force F on a third atom, Φ = −[F(+,+) − F(+,−) − F(−,+) + F(−,−)]/(4h²), where h is the step. The constants were kept for the 63,324 ordered sets of three atoms, the first in the primitive cell, that all lie within that range of one another. They should not depend on the order of the three, and averaging over the orders changed them by 1.52%. They should also sum to zero over any one atom, since moving the whole crystal costs nothing. The cut-off breaks that rule slightly, and restoring it changed them by 1.43%.

#### Widths

A mode decays into two others, or merges with one, at a rate given by the golden rule, and its width is that rate over 2π. The sum runs over a mesh of 64 wave vectors, of which 36 are distinct, with tetrahedra for the conservation of energy. Natural isotopes add a width that doesn't depend on temperature. Widths here are full widths in THz, and a lifetime is τ = 1/(2π × width). These are the optical modes at Γ. The rule fails for a mode that is wider than its frequency, and overstates the isotopes' width in a flat branch. No separate long-range electric term is added to the phonons, so the splitting of longitudinal from transverse optical modes is missing at Γ and rough near it.

| Mode | THz | Width at 100 K | 300 K | 600 K | From isotopes | Lifetime at 300 K (ps) |
| --- | --- | --- | --- | --- | --- | --- |
| 4 | 1.05 | 0.0208 | 0.0678 | 0.1368 | 0.0000 | 2.35 |
| 5 | 1.07 | 0.0184 | 0.0602 | 0.1215 | 0.0000 | 2.64 |
| 6 | 1.18 | 0.0189 | 0.0648 | 0.1313 | 0.0000 | 2.46 |
| 7 | 1.21 | 0.0211 | 0.0701 | 0.1416 | 0.0000 | 2.27 |
| 8 | 1.23 | 0.0190 | 0.0645 | 0.1306 | 0.0000 | 2.47 |
| 9 | 1.26 | 0.0210 | 0.0700 | 0.1414 | 0.0000 | 2.27 |
| 10 | 1.27 | 0.0200 | 0.0664 | 0.1342 | 0.0000 | 2.39 |
| 11 | 1.29 | 0.0193 | 0.0645 | 0.1304 | 0.0000 | 2.47 |
| 12 | 1.30 | 0.0201 | 0.0662 | 0.1336 | 0.0000 | 2.40 |
| 13 | 1.35 | 0.0246 | 0.0816 | 0.1649 | 0.0000 | 1.95 |
| 14 | 1.43 | 0.0213 | 0.0716 | 0.1448 | 0.0000 | 2.22 |
| 15 | 1.44 | 0.0256 | 0.0841 | 0.1697 | 0.0000 | 1.89 |
| 16 | 1.45 | 0.0244 | 0.0812 | 0.1642 | 0.0000 | 1.96 |
| 17 | 1.46 | 0.0240 | 0.0801 | 0.1620 | 0.0000 | 1.99 |
| 18 | 1.48 | 0.0250 | 0.0838 | 0.1694 | 0.0000 | 1.90 |
| 19 | 1.50 | 0.0257 | 0.0854 | 0.1726 | 0.0000 | 1.86 |
| 20 | 1.51 | 0.0231 | 0.0763 | 0.1541 | 0.0000 | 2.08 |
| 21 | 1.53 | 0.0229 | 0.0762 | 0.1541 | 0.0000 | 2.09 |
| 22 | 1.55 | 0.0238 | 0.0785 | 0.1584 | 0.0000 | 2.03 |
| 23 | 1.57 | 0.0278 | 0.0909 | 0.1834 | 0.0000 | 1.75 |
| 24 | 1.58 | 0.0257 | 0.0855 | 0.1727 | 0.0000 | 1.86 |
| 25 | 1.58 | 0.0218 | 0.0722 | 0.1458 | 0.0000 | 2.20 |
| 26 | 1.60 | 0.0229 | 0.0749 | 0.1510 | 0.0000 | 2.13 |
| 27 | 1.61 | 0.0250 | 0.0820 | 0.1654 | 0.0000 | 1.94 |
| 28 | 1.63 | 0.0220 | 0.0727 | 0.1468 | 0.0000 | 2.19 |
| 29 | 1.65 | 0.0223 | 0.0731 | 0.1476 | 0.0000 | 2.17 |
| 30 | 1.66 | 0.0228 | 0.0753 | 0.1522 | 0.0000 | 2.11 |
| 31 | 1.67 | 0.0211 | 0.0697 | 0.1408 | 0.0000 | 2.28 |
| 32 | 1.68 | 0.0222 | 0.0727 | 0.1466 | 0.0000 | 2.19 |
| 33 | 1.69 | 0.0195 | 0.0646 | 0.1304 | 0.0000 | 2.46 |
| 34 | 1.70 | 0.0232 | 0.0762 | 0.1537 | 0.0000 | 2.09 |
| 35 | 1.72 | 0.0198 | 0.0654 | 0.1320 | 0.0000 | 2.43 |
| 36 | 1.74 | 0.0213 | 0.0705 | 0.1424 | 0.0000 | 2.26 |
| 37 | 1.76 | 0.0221 | 0.0732 | 0.1478 | 0.0000 | 2.17 |
| 38 | 1.77 | 0.0227 | 0.0751 | 0.1516 | 0.0000 | 2.12 |
| 39 | 1.78 | 0.0225 | 0.0738 | 0.1490 | 0.0000 | 2.15 |
| 40 | 1.80 | 0.0219 | 0.0720 | 0.1452 | 0.0000 | 2.21 |
| 41 | 1.82 | 0.0202 | 0.0668 | 0.1349 | 0.0000 | 2.38 |
| 42 | 1.84 | 0.0257 | 0.0841 | 0.1696 | 0.0000 | 1.89 |
| 43 | 1.85 | 0.0220 | 0.0725 | 0.1464 | 0.0000 | 2.19 |
| 44 | 1.86 | 0.0203 | 0.0671 | 0.1355 | 0.0000 | 2.37 |
| 45 | 1.87 | 0.0235 | 0.0773 | 0.1561 | 0.0000 | 2.06 |
| 46 | 1.88 | 0.0207 | 0.0686 | 0.1385 | 0.0000 | 2.32 |
| 47 | 1.91 | 0.0195 | 0.0642 | 0.1295 | 0.0000 | 2.48 |
| 48 | 1.91 | 0.0202 | 0.0666 | 0.1345 | 0.0000 | 2.39 |
| 49 | 1.91 | 0.0215 | 0.0713 | 0.1440 | 0.0000 | 2.23 |
| 50 | 1.94 | 0.0224 | 0.0739 | 0.1492 | 0.0000 | 2.15 |
| 51 | 1.94 | 0.0206 | 0.0680 | 0.1373 | 0.0000 | 2.34 |
| 52 | 1.96 | 0.0219 | 0.0723 | 0.1459 | 0.0000 | 2.20 |
| 53 | 1.98 | 0.0196 | 0.0651 | 0.1314 | 0.0000 | 2.45 |
| 54 | 1.99 | 0.0218 | 0.0718 | 0.1450 | 0.0000 | 2.22 |
| 55 | 2.00 | 0.0199 | 0.0663 | 0.1340 | 0.0000 | 2.40 |
| 56 | 2.01 | 0.0202 | 0.0667 | 0.1348 | 0.0000 | 2.38 |
| 57 | 2.05 | 0.0225 | 0.0742 | 0.1497 | 0.0000 | 2.15 |
| 58 | 2.06 | 0.0225 | 0.0741 | 0.1496 | 0.0000 | 2.15 |
| 59 | 2.08 | 0.0221 | 0.0724 | 0.1460 | 0.0000 | 2.20 |
| 60 | 2.10 | 0.0242 | 0.0796 | 0.1608 | 0.0000 | 2.00 |
| 61 | 2.12 | 0.0223 | 0.0738 | 0.1491 | 0.0000 | 2.16 |
| 62 | 2.12 | 0.0227 | 0.0747 | 0.1509 | 0.0000 | 2.13 |
| 63 | 2.13 | 0.0210 | 0.0693 | 0.1399 | 0.0000 | 2.30 |
| 64 | 2.16 | 0.0246 | 0.0805 | 0.1624 | 0.0000 | 1.98 |
| 65 | 2.16 | 0.0223 | 0.0732 | 0.1477 | 0.0000 | 2.17 |
| 66 | 2.17 | 0.0227 | 0.0735 | 0.1482 | 0.0000 | 2.16 |
| 67 | 2.19 | 0.0257 | 0.0839 | 0.1692 | 0.0000 | 1.90 |
| 68 | 2.20 | 0.0277 | 0.0905 | 0.1825 | 0.0000 | 1.76 |
| 69 | 2.21 | 0.0200 | 0.0661 | 0.1335 | 0.0000 | 2.41 |
| 70 | 2.24 | 0.0228 | 0.0741 | 0.1495 | 0.0000 | 2.15 |
| 71 | 2.26 | 0.0231 | 0.0746 | 0.1502 | 0.0000 | 2.13 |
| 72 | 2.30 | 0.0198 | 0.0652 | 0.1315 | 0.0000 | 2.44 |
| 73 | 2.30 | 0.0239 | 0.0776 | 0.1564 | 0.0000 | 2.05 |
| 74 | 2.31 | 0.0232 | 0.0749 | 0.1508 | 0.0000 | 2.13 |
| 75 | 2.32 | 0.0254 | 0.0816 | 0.1643 | 0.0000 | 1.95 |
| 76 | 2.33 | 0.0264 | 0.0861 | 0.1735 | 0.0000 | 1.85 |
| 77 | 2.34 | 0.0285 | 0.0911 | 0.1834 | 0.0000 | 1.75 |
| 78 | 2.36 | 0.0285 | 0.0906 | 0.1823 | 0.0000 | 1.76 |
| 79 | 2.38 | 0.0275 | 0.0879 | 0.1770 | 0.0000 | 1.81 |
| 80 | 2.41 | 0.0285 | 0.0907 | 0.1825 | 0.0000 | 1.75 |
| 81 | 2.44 | 0.0283 | 0.0899 | 0.1809 | 0.0000 | 1.77 |
| 82 | 2.45 | 0.0306 | 0.0960 | 0.1930 | 0.0000 | 1.66 |
| 83 | 2.48 | 0.0266 | 0.0834 | 0.1675 | 0.0000 | 1.91 |
| 84 | 2.49 | 0.0271 | 0.0857 | 0.1723 | 0.0001 | 1.86 |
| 85 | 2.52 | 0.0279 | 0.0867 | 0.1741 | 0.0000 | 1.83 |
| 86 | 2.53 | 0.0276 | 0.0858 | 0.1722 | 0.0000 | 1.85 |
| 87 | 2.56 | 0.0344 | 0.1074 | 0.2156 | 0.0000 | 1.48 |
| 88 | 2.57 | 0.0351 | 0.1090 | 0.2188 | 0.0001 | 1.46 |
| 89 | 2.58 | 0.0330 | 0.1029 | 0.2066 | 0.0000 | 1.55 |
| 90 | 2.59 | 0.0335 | 0.1045 | 0.2098 | 0.0001 | 1.52 |
| 91 | 2.60 | 0.0342 | 0.1054 | 0.2114 | 0.0000 | 1.51 |
| 92 | 2.63 | 0.0310 | 0.0968 | 0.1944 | 0.0000 | 1.64 |
| 93 | 2.63 | 0.0339 | 0.1061 | 0.2132 | 0.0000 | 1.50 |
| 94 | 2.66 | 0.0318 | 0.0983 | 0.1973 | 0.0000 | 1.62 |
| 95 | 2.71 | 0.0371 | 0.1138 | 0.2282 | 0.0000 | 1.40 |
| 96 | 2.78 | 0.0408 | 0.1243 | 0.2490 | 0.0000 | 1.28 |
| 97 | 2.81 | 0.0485 | 0.1472 | 0.2949 | 0.0001 | 1.08 |
| 98 | 2.84 | 0.0409 | 0.1235 | 0.2471 | 0.0000 | 1.29 |
| 99 | 2.87 | 0.0534 | 0.1615 | 0.3234 | 0.0001 | 0.985 |
| 100 | 2.96 | 0.0632 | 0.1918 | 0.3842 | 0.0002 | 0.829 |
| 101 | 2.97 | 0.0556 | 0.1662 | 0.3325 | 0.0001 | 0.957 |
| 102 | 2.98 | 0.0669 | 0.2006 | 0.4013 | 0.0001 | 0.793 |
| 103 | 3.00 | 0.0640 | 0.1904 | 0.3807 | 0.0001 | 0.835 |
| 104 | 3.02 | 0.0624 | 0.1857 | 0.3712 | 0.0001 | 0.856 |
| 105 | 3.04 | 0.0742 | 0.2214 | 0.4427 | 0.0001 | 0.719 |
| 106 | 3.06 | 0.0640 | 0.1914 | 0.3829 | 0.0002 | 0.831 |
| 107 | 3.09 | 0.0690 | 0.2067 | 0.4134 | 0.0002 | 0.769 |
| 108 | 3.11 | 0.0765 | 0.2280 | 0.4560 | 0.0001 | 0.697 |
| 109 | 3.13 | 0.0883 | 0.2634 | 0.5268 | 0.0002 | 0.604 |
| 110 | 3.16 | 0.0743 | 0.2215 | 0.4428 | 0.0001 | 0.718 |
| 111 | 3.17 | 0.0885 | 0.2631 | 0.5258 | 0.0002 | 0.605 |
| 112 | 3.22 | 0.0737 | 0.2176 | 0.4346 | 0.0002 | 0.731 |
| 113 | 3.25 | 0.0891 | 0.2624 | 0.5239 | 0.0001 | 0.606 |
| 114 | 3.29 | 0.0872 | 0.2564 | 0.5120 | 0.0003 | 0.620 |
| 115 | 3.36 | 0.0976 | 0.2880 | 0.5753 | 0.0002 | 0.552 |
| 116 | 3.37 | 0.0951 | 0.2796 | 0.5583 | 0.0002 | 0.569 |
| 117 | 3.38 | 0.0971 | 0.2851 | 0.5691 | 0.0001 | 0.558 |
| 118 | 3.42 | 0.1173 | 0.3455 | 0.6900 | 0.0002 | 0.460 |
| 119 | 3.47 | 0.0974 | 0.2830 | 0.5644 | 0.0001 | 0.562 |
| 120 | 3.52 | 0.1091 | 0.3175 | 0.6333 | 0.0003 | 0.501 |
| 121 | 3.59 | 0.0974 | 0.2828 | 0.5639 | 0.0006 | 0.562 |
| 122 | 3.62 | 0.1036 | 0.3014 | 0.6011 | 0.0010 | 0.526 |
| 123 | 3.68 | 0.1059 | 0.3046 | 0.6067 | 0.0008 | 0.521 |
| 124 | 3.71 | 0.1099 | 0.3160 | 0.6294 | 0.0020 | 0.501 |
| 125 | 3.77 | 0.1022 | 0.2942 | 0.5861 | 0.0010 | 0.539 |
| 126 | 3.83 | 0.1170 | 0.3425 | 0.6836 | 0.0002 | 0.464 |
| 127 | 3.84 | 0.1285 | 0.3948 | 0.7918 | 0.0031 | 0.400 |
| 128 | 3.91 | 0.1234 | 0.3837 | 0.7706 | 0.0028 | 0.412 |
| 129 | 3.92 | 0.1026 | 0.2952 | 0.5882 | 0.0032 | 0.533 |
| 130 | 4.03 | 0.1226 | 0.3767 | 0.7556 | 0.0093 | 0.412 |
| 131 | 4.05 | 0.0992 | 0.2835 | 0.5645 | 0.0062 | 0.549 |
| 132 | 4.07 | 0.1141 | 0.3474 | 0.6961 | 0.0098 | 0.446 |
| 133 | 4.12 | 0.1081 | 0.3213 | 0.6423 | 0.0070 | 0.485 |
| 134 | 4.16 | 0.1030 | 0.2993 | 0.5969 | 0.0046 | 0.524 |
| 135 | 4.17 | 0.1019 | 0.2898 | 0.5766 | 0.0091 | 0.533 |
| 136 | 4.23 | 0.0852 | 0.2549 | 0.5098 | 0.0151 | 0.589 |
| 137 | 4.25 | 0.0925 | 0.2617 | 0.5205 | 0.0030 | 0.601 |
| 138 | 4.34 | 0.0919 | 0.2579 | 0.5125 | 0.0098 | 0.594 |
| 139 | 4.41 | 0.0841 | 0.2433 | 0.4849 | 0.0022 | 0.648 |
| 140 | 4.48 | 0.0774 | 0.2223 | 0.4428 | 0.0036 | 0.704 |
| 141 | 4.57 | 0.0475 | 0.1367 | 0.2724 | 0.0043 | 1.13 |
| 142 | 4.57 | 0.0738 | 0.2093 | 0.4164 | 0.0056 | 0.741 |
| 143 | 4.67 | 0.0800 | 0.2254 | 0.4481 | 0.0093 | 0.678 |
| 144 | 4.77 | 0.0658 | 0.1855 | 0.3688 | 0.0075 | 0.824 |
| 145 | 4.78 | 0.0617 | 0.1741 | 0.3461 | 0.0075 | 0.876 |
| 146 | 4.92 | 0.0657 | 0.1829 | 0.3632 | 0.0055 | 0.844 |
| 147 | 4.95 | 0.0611 | 0.1699 | 0.3373 | 0.0175 | 0.849 |
| 148 | 4.99 | 0.0718 | 0.1994 | 0.3957 | 0.0172 | 0.735 |
| 149 | 5.01 | 0.0616 | 0.1708 | 0.3389 | 0.0146 | 0.858 |
| 150 | 5.02 | 0.0671 | 0.1864 | 0.3699 | 0.0136 | 0.796 |
| 151 | 5.06 | 0.0647 | 0.1791 | 0.3554 | 0.0166 | 0.813 |
| 152 | 5.11 | 0.0763 | 0.2115 | 0.4196 | 0.0242 | 0.675 |
| 153 | 5.15 | 0.0708 | 0.1956 | 0.3879 | 0.0199 | 0.739 |
| 154 | 5.18 | 0.0633 | 0.1752 | 0.3476 | 0.0397 | 0.740 |
| 155 | 5.22 | 0.0701 | 0.1937 | 0.3841 | 0.0329 | 0.703 |
| 156 | 5.24 | 0.0690 | 0.1903 | 0.3773 | 0.0525 | 0.656 |
| 157 | 5.26 | 0.0824 | 0.2276 | 0.4513 | 0.0873 | 0.506 |
| 158 | 5.28 | 0.0879 | 0.2430 | 0.4819 | 0.0370 | 0.568 |
| 159 | 5.30 | 0.0780 | 0.2151 | 0.4266 | 0.0590 | 0.581 |
| 160 | 5.33 | 0.0748 | 0.2058 | 0.4081 | 0.0492 | 0.624 |
| 161 | 5.34 | 0.0594 | 0.1636 | 0.3242 | 0.0363 | 0.796 |
| 162 | 5.35 | 0.0735 | 0.2022 | 0.4008 | 0.0263 | 0.697 |
| 163 | 5.38 | 0.0797 | 0.2191 | 0.4344 | 0.1046 | 0.492 |
| 164 | 5.39 | 0.0888 | 0.2444 | 0.4846 | 0.1655 | 0.388 |
| 165 | 5.42 | 0.0771 | 0.2120 | 0.4202 | 0.0000 | 0.751 |
| 166 | 5.50 | 0.0635 | 0.1742 | 0.3452 | 0.0587 | 0.683 |
| 167 | 5.60 | 0.0818 | 0.2241 | 0.4439 | 0.0207 | 0.650 |
| 168 | 5.63 | 0.0750 | 0.2052 | 0.4065 | 0.0195 | 0.708 |
| 169 | 6.68 | 0.0288 | 0.0915 | 0.1843 | 0.0000 | 1.74 |
| 170 | 6.85 | 0.0046 | 0.0130 | 0.0259 | 0.0000 | 12.2 |
| 171 | 6.95 | 0.0039 | 0.0109 | 0.0217 | 0.0001 | 14.5 |
| 172 | 7.06 | 0.0036 | 0.0104 | 0.0208 | 0.0000 | 15.3 |
| 173 | 7.09 | 0.0020 | 0.0054 | 0.0106 | 0.0001 | 29.0 |
| 174 | 7.15 | 0.0049 | 0.0144 | 0.0288 | 0.0000 | 11.0 |
| 175 | 7.21 | 0.0121 | 0.0341 | 0.0676 | 0.0001 | 4.66 |
| 176 | 7.23 | 0.0026 | 0.0070 | 0.0139 | 0.0002 | 22.1 |
| 177 | 7.28 | 0.0043 | 0.0118 | 0.0233 | 0.0001 | 13.4 |
| 178 | 7.39 | 0.0034 | 0.0092 | 0.0183 | 0.0000 | 17.3 |
| 179 | 7.43 | 0.0288 | 0.0801 | 0.1588 | 0.0002 | 1.98 |
| 180 | 7.64 | 0.0078 | 0.0218 | 0.0432 | 0.0000 | 7.31 |

Over the whole mesh at 300 K, with the branches numbered by frequency and the means weighted by heat capacity:

| Branch | Mean THz | Heat capacity (kJ/(m³ K)) | Mean speed (km/s) | Mean width (THz) | Particle conductivity (mW/(m K)) |
| --- | --- | --- | --- | --- | --- |
| 1 | 0.54 | 13.6 | 1.178 | 0.0314 | 54.0 |
| 2 | 0.66 | 13.6 | 1.125 | 0.0308 | 50.3 |
| 3 | 0.84 | 13.6 | 1.204 | 0.0408 | 86.9 |
| 4 | 0.93 | 13.8 | 0.853 | 0.0501 | 13.4 |
| 5 | 0.99 | 13.8 | 0.907 | 0.0483 | 21.4 |
| 6 | 1.05 | 13.8 | 0.752 | 0.0593 | 8.9 |
| 7 | 1.11 | 13.8 | 0.640 | 0.0644 | 6.9 |
| 8 | 1.16 | 13.8 | 0.582 | 0.0683 | 5.4 |
| 9 | 1.20 | 13.8 | 0.492 | 0.0700 | 4.2 |
| 10 | 1.23 | 13.8 | 0.498 | 0.0718 | 3.6 |
| 11 | 1.26 | 13.8 | 0.343 | 0.0726 | 1.7 |
| 12 | 1.29 | 13.8 | 0.371 | 0.0740 | 2.0 |
| 13 | 1.31 | 13.8 | 0.440 | 0.0735 | 3.0 |
| 14 | 1.34 | 13.8 | 0.386 | 0.0723 | 2.5 |
| 15 | 1.37 | 13.8 | 0.390 | 0.0729 | 2.5 |
| 16 | 1.40 | 13.8 | 0.306 | 0.0740 | 1.3 |
| 17 | 1.42 | 13.8 | 0.310 | 0.0730 | 1.4 |
| 18 | 1.44 | 13.8 | 0.331 | 0.0727 | 1.5 |
| 19 | 1.46 | 13.8 | 0.402 | 0.0710 | 2.8 |
| 20 | 1.49 | 13.8 | 0.339 | 0.0738 | 1.9 |
| 21 | 1.51 | 13.8 | 0.294 | 0.0711 | 1.3 |
| 22 | 1.54 | 13.8 | 0.300 | 0.0717 | 1.4 |
| 23 | 1.56 | 13.8 | 0.262 | 0.0724 | 1.4 |
| 24 | 1.57 | 13.8 | 0.290 | 0.0715 | 1.4 |
| 25 | 1.59 | 13.8 | 0.287 | 0.0722 | 1.3 |
| 26 | 1.61 | 13.7 | 0.192 | 0.0730 | 0.5 |
| 27 | 1.63 | 13.7 | 0.227 | 0.0726 | 0.8 |
| 28 | 1.65 | 13.7 | 0.242 | 0.0724 | 1.0 |
| 29 | 1.66 | 13.7 | 0.209 | 0.0733 | 0.6 |
| 30 | 1.68 | 13.7 | 0.213 | 0.0728 | 0.6 |
| 31 | 1.70 | 13.7 | 0.291 | 0.0710 | 1.7 |
| 32 | 1.72 | 13.7 | 0.228 | 0.0712 | 0.8 |
| 33 | 1.73 | 13.7 | 0.180 | 0.0719 | 0.5 |
| 34 | 1.75 | 13.7 | 0.191 | 0.0723 | 0.5 |
| 35 | 1.76 | 13.7 | 0.208 | 0.0723 | 0.8 |
| 36 | 1.78 | 13.7 | 0.175 | 0.0715 | 0.4 |
| 37 | 1.79 | 13.7 | 0.167 | 0.0706 | 0.4 |
| 38 | 1.80 | 13.7 | 0.153 | 0.0703 | 0.3 |
| 39 | 1.82 | 13.7 | 0.177 | 0.0698 | 0.6 |
| 40 | 1.83 | 13.7 | 0.170 | 0.0716 | 0.4 |
| 41 | 1.84 | 13.7 | 0.166 | 0.0706 | 0.4 |
| 42 | 1.86 | 13.7 | 0.177 | 0.0713 | 0.5 |
| 43 | 1.87 | 13.7 | 0.168 | 0.0707 | 0.4 |
| 44 | 1.88 | 13.7 | 0.177 | 0.0693 | 0.5 |
| 45 | 1.89 | 13.7 | 0.163 | 0.0701 | 0.4 |
| 46 | 1.90 | 13.7 | 0.165 | 0.0700 | 0.4 |
| 47 | 1.91 | 13.7 | 0.166 | 0.0704 | 0.4 |
| 48 | 1.92 | 13.7 | 0.143 | 0.0702 | 0.3 |
| 49 | 1.94 | 13.7 | 0.149 | 0.0696 | 0.4 |
| 50 | 1.95 | 13.7 | 0.167 | 0.0712 | 0.5 |
| 51 | 1.96 | 13.7 | 0.160 | 0.0696 | 0.4 |
| 52 | 1.97 | 13.7 | 0.170 | 0.0703 | 0.5 |
| 53 | 1.99 | 13.7 | 0.151 | 0.0712 | 0.4 |
| 54 | 2.00 | 13.7 | 0.165 | 0.0704 | 0.5 |
| 55 | 2.01 | 13.7 | 0.162 | 0.0722 | 0.4 |
| 56 | 2.02 | 13.7 | 0.185 | 0.0733 | 0.4 |
| 57 | 2.04 | 13.7 | 0.166 | 0.0717 | 0.4 |
| 58 | 2.05 | 13.7 | 0.165 | 0.0723 | 0.4 |
| 59 | 2.06 | 13.7 | 0.162 | 0.0735 | 0.4 |
| 60 | 2.07 | 13.7 | 0.161 | 0.0728 | 0.4 |
| 61 | 2.09 | 13.7 | 0.161 | 0.0737 | 0.4 |
| 62 | 2.10 | 13.7 | 0.139 | 0.0744 | 0.3 |
| 63 | 2.11 | 13.7 | 0.154 | 0.0766 | 0.4 |
| 64 | 2.12 | 13.7 | 0.186 | 0.0754 | 0.6 |
| 65 | 2.14 | 13.7 | 0.135 | 0.0768 | 0.3 |
| 66 | 2.15 | 13.7 | 0.162 | 0.0771 | 0.4 |
| 67 | 2.17 | 13.7 | 0.136 | 0.0787 | 0.2 |
| 68 | 2.19 | 13.7 | 0.189 | 0.0790 | 0.5 |
| 69 | 2.20 | 13.7 | 0.149 | 0.0786 | 0.3 |
| 70 | 2.22 | 13.7 | 0.171 | 0.0801 | 0.4 |
| 71 | 2.23 | 13.7 | 0.135 | 0.0806 | 0.2 |
| 72 | 2.25 | 13.7 | 0.168 | 0.0815 | 0.3 |
| 73 | 2.26 | 13.7 | 0.133 | 0.0830 | 0.2 |
| 74 | 2.28 | 13.7 | 0.133 | 0.0838 | 0.2 |
| 75 | 2.29 | 13.7 | 0.140 | 0.0843 | 0.2 |
| 76 | 2.31 | 13.7 | 0.175 | 0.0844 | 0.4 |
| 77 | 2.32 | 13.7 | 0.157 | 0.0856 | 0.3 |
| 78 | 2.34 | 13.7 | 0.172 | 0.0849 | 0.3 |
| 79 | 2.36 | 13.7 | 0.162 | 0.0873 | 0.3 |
| 80 | 2.38 | 13.7 | 0.154 | 0.0867 | 0.3 |
| 81 | 2.40 | 13.7 | 0.146 | 0.0881 | 0.3 |
| 82 | 2.42 | 13.7 | 0.190 | 0.0891 | 0.4 |
| 83 | 2.44 | 13.7 | 0.163 | 0.0893 | 0.3 |
| 84 | 2.46 | 13.6 | 0.193 | 0.0916 | 0.4 |
| 85 | 2.48 | 13.6 | 0.182 | 0.0923 | 0.4 |
| 86 | 2.49 | 13.6 | 0.173 | 0.0945 | 0.3 |
| 87 | 2.51 | 13.6 | 0.166 | 0.0984 | 0.3 |
| 88 | 2.54 | 13.6 | 0.174 | 0.1004 | 0.3 |
| 89 | 2.56 | 13.6 | 0.197 | 0.1034 | 0.4 |
| 90 | 2.58 | 13.6 | 0.169 | 0.1036 | 0.3 |
| 91 | 2.60 | 13.6 | 0.189 | 0.1070 | 0.3 |
| 92 | 2.63 | 13.6 | 0.164 | 0.1116 | 0.2 |
| 93 | 2.66 | 13.6 | 0.182 | 0.1167 | 0.3 |
| 94 | 2.69 | 13.6 | 0.163 | 0.1210 | 0.2 |
| 95 | 2.72 | 13.6 | 0.182 | 0.1223 | 0.2 |
| 96 | 2.76 | 13.6 | 0.176 | 0.1316 | 0.2 |
| 97 | 2.80 | 13.6 | 0.157 | 0.1386 | 0.2 |
| 98 | 2.83 | 13.6 | 0.182 | 0.1469 | 0.2 |
| 99 | 2.86 | 13.6 | 0.186 | 0.1581 | 0.2 |
| 100 | 2.89 | 13.6 | 0.203 | 0.1677 | 0.2 |
| 101 | 2.93 | 13.6 | 0.218 | 0.1798 | 0.3 |
| 102 | 2.96 | 13.6 | 0.214 | 0.1852 | 0.2 |
| 103 | 2.99 | 13.6 | 0.208 | 0.1961 | 0.2 |
| 104 | 3.02 | 13.6 | 0.214 | 0.2024 | 0.2 |
| 105 | 3.05 | 13.6 | 0.199 | 0.2067 | 0.2 |
| 106 | 3.07 | 13.6 | 0.220 | 0.2132 | 0.2 |
| 107 | 3.10 | 13.5 | 0.185 | 0.2198 | 0.1 |
| 108 | 3.13 | 13.5 | 0.184 | 0.2313 | 0.1 |
| 109 | 3.16 | 13.5 | 0.182 | 0.2474 | 0.1 |
| 110 | 3.19 | 13.5 | 0.193 | 0.2492 | 0.1 |
| 111 | 3.22 | 13.5 | 0.138 | 0.2543 | 0.1 |
| 112 | 3.25 | 13.5 | 0.162 | 0.2615 | 0.1 |
| 113 | 3.28 | 13.5 | 0.134 | 0.2539 | 0.1 |
| 114 | 3.33 | 13.5 | 0.136 | 0.2712 | 0.1 |
| 115 | 3.35 | 13.5 | 0.130 | 0.2839 | 0.1 |
| 116 | 3.39 | 13.5 | 0.146 | 0.2924 | 0.1 |
| 117 | 3.42 | 13.5 | 0.164 | 0.3053 | 0.1 |
| 118 | 3.46 | 13.5 | 0.188 | 0.3067 | 0.1 |
| 119 | 3.50 | 13.5 | 0.178 | 0.3101 | 0.1 |
| 120 | 3.55 | 13.5 | 0.093 | 0.3002 | 0.0 |
| 121 | 3.58 | 13.5 | 0.131 | 0.3004 | 0.1 |
| 122 | 3.63 | 13.4 | 0.081 | 0.2861 | 0.0 |
| 123 | 3.67 | 13.4 | 0.103 | 0.2938 | 0.0 |
| 124 | 3.70 | 13.4 | 0.093 | 0.3084 | 0.0 |
| 125 | 3.75 | 13.4 | 0.083 | 0.3235 | 0.0 |
| 126 | 3.80 | 13.4 | 0.100 | 0.3362 | 0.0 |
| 127 | 3.89 | 13.4 | 0.291 | 0.3610 | 0.3 |
| 128 | 3.94 | 13.4 | 0.175 | 0.3436 | 0.1 |
| 129 | 3.97 | 13.4 | 0.242 | 0.3526 | 0.2 |
| 130 | 4.02 | 13.4 | 0.213 | 0.3649 | 0.1 |
| 131 | 4.06 | 13.3 | 0.203 | 0.3430 | 0.1 |
| 132 | 4.09 | 13.3 | 0.168 | 0.3379 | 0.1 |
| 133 | 4.13 | 13.3 | 0.180 | 0.3112 | 0.1 |
| 134 | 4.15 | 13.3 | 0.104 | 0.3018 | 0.0 |
| 135 | 4.18 | 13.3 | 0.202 | 0.3024 | 0.2 |
| 136 | 4.22 | 13.3 | 0.184 | 0.2802 | 0.1 |
| 137 | 4.27 | 13.3 | 0.237 | 0.2662 | 0.2 |
| 138 | 4.32 | 13.3 | 0.202 | 0.2672 | 0.2 |
| 139 | 4.38 | 13.3 | 0.273 | 0.2496 | 0.4 |
| 140 | 4.45 | 13.3 | 0.539 | 0.2454 | 1.2 |
| 141 | 4.53 | 13.2 | 0.510 | 0.2090 | 1.1 |
| 142 | 4.60 | 13.2 | 0.580 | 0.2146 | 1.4 |
| 143 | 4.68 | 13.2 | 0.484 | 0.1926 | 1.2 |
| 144 | 4.73 | 13.2 | 0.448 | 0.1783 | 1.2 |
| 145 | 4.79 | 13.2 | 0.547 | 0.1730 | 1.6 |
| 146 | 4.86 | 13.1 | 0.504 | 0.1605 | 1.5 |
| 147 | 4.93 | 13.1 | 0.501 | 0.1745 | 1.4 |
| 148 | 4.98 | 13.1 | 0.427 | 0.1760 | 1.0 |
| 149 | 5.02 | 13.1 | 0.284 | 0.1855 | 0.5 |
| 150 | 5.06 | 13.1 | 0.340 | 0.1932 | 0.6 |
| 151 | 5.09 | 13.1 | 0.323 | 0.1956 | 0.6 |
| 152 | 5.12 | 13.1 | 0.269 | 0.2038 | 0.4 |
| 153 | 5.15 | 13.1 | 0.256 | 0.2095 | 0.3 |
| 154 | 5.18 | 13.1 | 0.288 | 0.2140 | 0.5 |
| 155 | 5.21 | 13.1 | 0.222 | 0.2253 | 0.2 |
| 156 | 5.23 | 13.0 | 0.169 | 0.2495 | 0.1 |
| 157 | 5.25 | 13.0 | 0.106 | 0.2627 | 0.0 |
| 158 | 5.27 | 13.0 | 0.059 | 0.2679 | 0.0 |
| 159 | 5.30 | 13.0 | 0.122 | 0.2664 | 0.1 |
| 160 | 5.32 | 13.0 | 0.058 | 0.2781 | 0.0 |
| 161 | 5.33 | 13.0 | 0.127 | 0.2595 | 0.1 |
| 162 | 5.35 | 13.0 | 0.072 | 0.2827 | 0.0 |
| 163 | 5.38 | 13.0 | 0.130 | 0.2783 | 0.1 |
| 164 | 5.39 | 13.0 | 0.086 | 0.2740 | 0.0 |
| 165 | 5.45 | 13.0 | 0.214 | 0.2342 | 0.2 |
| 166 | 5.50 | 13.0 | 0.229 | 0.2316 | 0.2 |
| 167 | 5.59 | 12.9 | 0.273 | 0.2263 | 0.3 |
| 168 | 5.65 | 12.9 | 0.279 | 0.2209 | 0.3 |
| 169 | 6.68 | 12.6 | 0.006 | 0.0918 | 0.0 |
| 170 | 6.85 | 12.5 | 0.006 | 0.0137 | 0.0 |
| 171 | 6.95 | 12.5 | 0.004 | 0.0124 | 0.0 |
| 172 | 7.06 | 12.4 | 0.005 | 0.0104 | 0.0 |
| 173 | 7.09 | 12.4 | 0.006 | 0.0057 | 0.0 |
| 174 | 7.15 | 12.4 | 0.005 | 0.0145 | 0.0 |
| 175 | 7.21 | 12.4 | 0.005 | 0.0361 | 0.0 |
| 176 | 7.23 | 12.4 | 0.007 | 0.0055 | 0.0 |
| 177 | 7.28 | 12.4 | 0.004 | 0.0125 | 0.0 |
| 178 | 7.40 | 12.3 | 0.005 | 0.0094 | 0.0 |
| 179 | 7.43 | 12.3 | 0.006 | 0.0793 | 0.0 |
| 180 | 7.64 | 12.2 | 0.003 | 0.0222 | 0.0 |

The heat capacity comes to 2.42 MJ/(m³ K), and the last column to 0.335 W/(m K). The mean mode moves at 0.23 km/s and has a width of 0.14 THz, against a mean spacing between branches of 7.64/180 = 0.042 THz. Weighted by the particle conductivity, the median speed is 1.33 km/s, the median lifetime 4.7 ps and the median mean free path 6.9 nm.

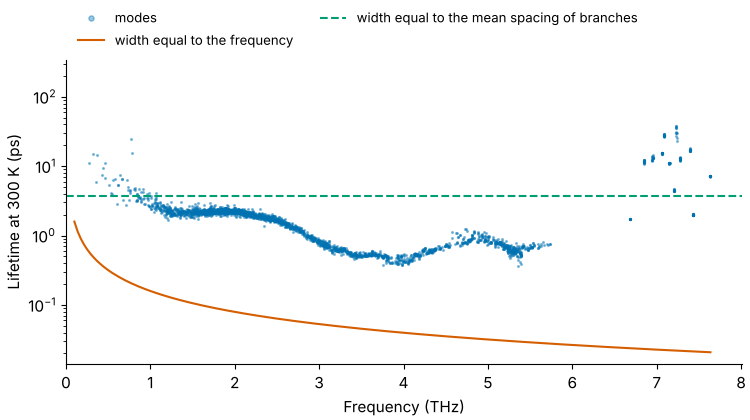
The lifetimes at 300 K of 2,500 modes of S1779, picked at random from the mesh's distinct wave vectors. Modes below the dashed line overlap their neighbours, as do some above it where branches crowd. Below the solid line a mode would hardly oscillate, and none of those drawn lies there.

#### The conductivity

Conductivities are in W/(m K). x, y and z are the Cartesian axes in which the conventional cell's unit vectors are a = (1.000, 0.004, 0.006), b = (0.255, 0.967, 0.008), c = (0.302, 0.341, 0.890).

| T (K) | xx | yy | zz | yz | xz | xy | Mean as particles | Mean between branches | Mean in total | Width ÷ frequency, capped at 100%, mean by heat capacity |
| --- | --- | --- | --- | --- | --- | --- | --- | --- | --- | --- |
| 50 | 2.499 | 3.168 | 2.919 | −0.276 | 0.058 | −0.081 | 2.548 | 0.314 | 2.862 | 0.7% |
| 100 | 1.424 | 1.609 | 1.571 | −0.073 | 0.057 | −0.011 | 1.057 | 0.478 | 1.535 | 1.6% |
| 150 | 1.123 | 1.210 | 1.210 | −0.034 | 0.049 | 0.002 | 0.681 | 0.500 | 1.181 | 2.3% |
| 200 | 0.959 | 1.012 | 1.019 | −0.021 | 0.042 | 0.006 | 0.505 | 0.491 | 0.997 | 3.1% |
| 300 | 0.771 | 0.804 | 0.807 | −0.013 | 0.032 | 0.008 | 0.335 | 0.460 | 0.794 | 4.7% |
| 400 | 0.663 | 0.690 | 0.687 | −0.011 | 0.026 | 0.008 | 0.250 | 0.429 | 0.680 | 6.3% |
| 500 | 0.590 | 0.615 | 0.608 | −0.011 | 0.022 | 0.007 | 0.200 | 0.404 | 0.604 | 7.8% |
| 600 | 0.537 | 0.561 | 0.551 | −0.011 | 0.019 | 0.006 | 0.167 | 0.383 | 0.550 | 9.4% |
| 750 | 0.480 | 0.504 | 0.490 | −0.011 | 0.016 | 0.005 | 0.133 | 0.358 | 0.491 | 11.7% |
| 900 | 0.439 | 0.462 | 0.446 | −0.011 | 0.014 | 0.005 | 0.111 | 0.338 | 0.449 | 14.1% |

At 300 K the principal values are 0.749, 0.805 and 0.829, and the terms between branches give 58% of the mean. From 300 to 600 K the mean goes as T to the power −0.53, where particles with a classical heat capacity would give −1. The value at 50 K hangs on few modes, and is the least sure.

With the heat capacity C, the mean conductivity gives the diffusivity κ/C, which sets how fast a change of temperature spreads, and the effusivity √(κC), which sets how much heat a surface takes up.

| T (K) | κ (W/(m K)) | C (MJ/(m³ K)) | Diffusivity (mm²/s) | Effusivity (W √s/(m² K)) |
| --- | --- | --- | --- | --- |
| 100 | 1.53 | 2.02 | 0.760 | 1760 |
| 300 | 0.794 | 2.42 | 0.328 | 1390 |
| 600 | 0.550 | 2.47 | 0.222 | 1170 |

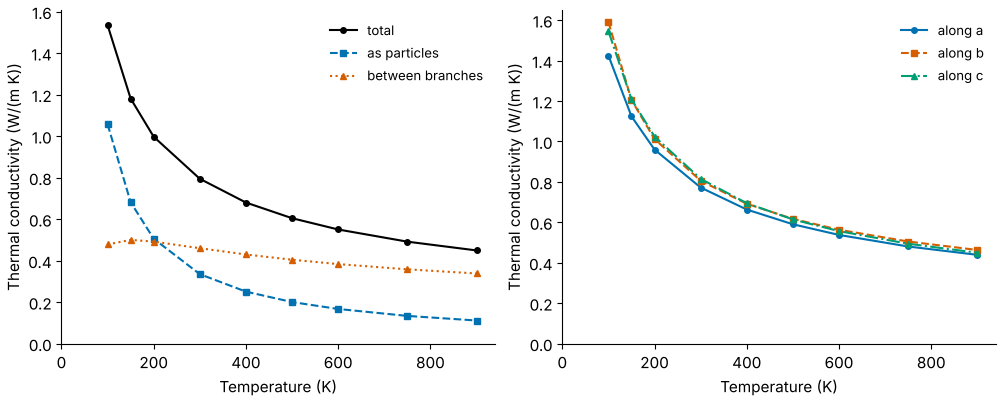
The lattice's thermal conductivity of S1779, from the first run (on a mesh, with Lorentzian lines), as the mean over directions with its two parts (left), and in total along the conventional cell's axes (right).

#### Which phonons carry it

| Frequency (THz) | Particle conductivity at 300 K (mW/(m K)) |
| --- | --- |
| 0.00 to 0.38 | 19.2 |
| 0.38 to 0.76 | 84.9 |
| 0.76 to 1.15 | 139.7 |
| 1.15 to 1.53 | 33.0 |
| 1.53 to 1.91 | 18.2 |
| 1.91 to 2.29 | 10.4 |
| 2.29 to 2.67 | 5.8 |
| 2.67 to 3.05 | 2.8 |
| 3.05 to 3.44 | 1.3 |
| 3.44 to 3.82 | 0.5 |
| 3.82 to 4.20 | 1.3 |
| 4.20 to 4.58 | 3.5 |
| 4.58 to 4.96 | 7.9 |
| 4.96 to 5.35 | 4.7 |
| 5.35 to 5.73 | 1.2 |
| 5.73 to 6.11 | 0.0 |
| 6.11 to 6.49 | 0.0 |
| 6.49 to 6.87 | 0.0 |
| 6.87 to 7.26 | 0.0 |
| 7.26 to 7.64 | 0.0 |

| Mean free path up to (nm) | Share of the particle conductivity |
| --- | --- |
| 0.12 | 0.4% |
| 0.24 | 1.7% |
| 0.48 | 6.5% |
| 0.96 | 16.0% |
| 1.9 | 23.7% |
| 3.9 | 38.1% |
| 7.7 | 53.5% |
| 15 | 65.9% |
| 31 | 80.2% |
| 62 | 91.3% |

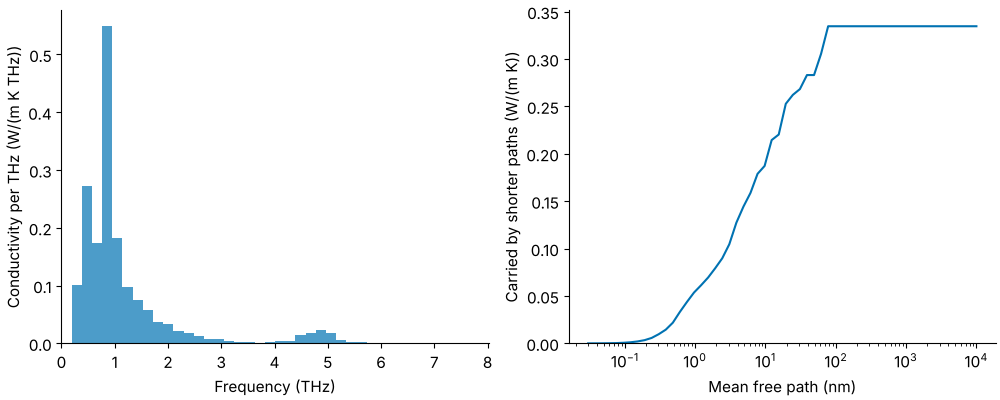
Which phonons of S1779 carry the particle part of the conductivity at 300 K, by frequency (left) and accumulated over mean free path (right). Half of it comes from under 0.8 THz, and half from paths shorter than 6.9 nm.

Walls a distance L apart add a rate of about v/L to each mode. This is the mean conductivity with them, taking the terms between branches as unchanged, beside that of an isotopically pure crystal.

| T (K) | Large crystal | L = 10 nm | L = 30 nm | L = 100 nm | L = 1,000 nm | No isotopes |
| --- | --- | --- | --- | --- | --- | --- |
| 100 | 1.53 | 0.855 | 1.05 | 1.25 | 1.48 | 1.54 |
| 300 | 0.794 | 0.650 | 0.707 | 0.754 | 0.789 | 0.795 |
| 600 | 0.550 | 0.497 | 0.522 | 0.538 | 0.548 | 0.550 |

#### Convergence

At 300 K, as means over directions in W/(m K):

| Run | Wave vectors | Range of the constants (Å) | As particles | Between branches | Total |
| --- | --- | --- | --- | --- | --- |
| Main | 64 | 5.49 | 0.335 | 0.460 | 0.794 |
| Coarser mesh | 27 | 5.49 | 0.317 | 0.435 | 0.752 |
| Coarser mesh and shorter range | 27 | 4.50 | 0.333 | 0.436 | 0.769 |

The runs' differences give an error bar on the mean at 300 K. Where the finer mesh gives more, what a mesh misses is taken to go as its spacing.

| Source | Arithmetic | Change (W/(m K)) |
| --- | --- | --- |
| Mesh, carried on to an endless one | (0.794 − 0.752)/(∛(64/27) − 1) | 0.126 |
| Range of the constants | 0.769 − 0.752 | 0.017 |

The root of the sum of their squares is 0.127 W/(m K).

A finite mesh misses the longest sound waves, and relaxation times treat collisions that keep the crystal momentum as if they resisted the flow. Both tend to make the value too low, and leaving out four-phonon scattering and defects makes it too high.

### The polymorph's values

At 300 K the mean is 0.79 ± 0.13 W/(m K). That bar is the mean's alone, and covers the mesh and the range of the third-order constants, but those constants weren't tested against DFT for S1779. It doesn't cover the harmonic supercell's size, four-phonon scattering, the shift of frequencies with temperature or defects, which may matter more.

At 300 K S1779 conducts 0.772, 0.805 and 0.815 W/(m K) along its conventional axes a, b and c. Half of its particle part comes from mean free paths under 6.9 nm, and grains of 30 nm would bring the mean down to 0.707 W/(m K).

This is the lattice's part alone. If it is a metal, as in the DFT that relaxed it, the electrons carry heat too and scatter the phonons, and both are left out. In S1779 44% of the rms force at 600 K isn't harmonic, so its values at that temperature and above are rough. No separate long-range electric term is added to the phonons, so the splitting of longitudinal from transverse optical modes is missing at Γ and rough near it. The values are for a perfect crystal, and assume that the phase survives at each temperature.



Further known sources of error: the mesh of k-points or wave vectors.

## Powder patterns and thermal motion of polymorph S1779

DFT here is VASP in r²SCAN+rVV10.

The phonons here are calculated in the learned interatomic potential that was used for the structure search.

A powder pattern is how a laboratory would recognise the phase. The lines' places follow from the cell by Bragg's law, λ = 2d sin θ, and their strengths from the structure factor F = Σ f·exp(−2π² g·U·g)·exp(2πi g·r), summed over the atoms. Here g is the reciprocal vector of length 1/d, r an atom's place, U its tensor of mean square displacements, and f its scattering strength. For X-rays f starts at the atomic number and falls with sin θ/λ, and for neutrons it's a fixed length, which doesn't grow with the atomic number. Both come from standard tables for neutral, natural atoms. The wavelength is set to λ = 1.5406 Å (copper Kα₁) throughout.

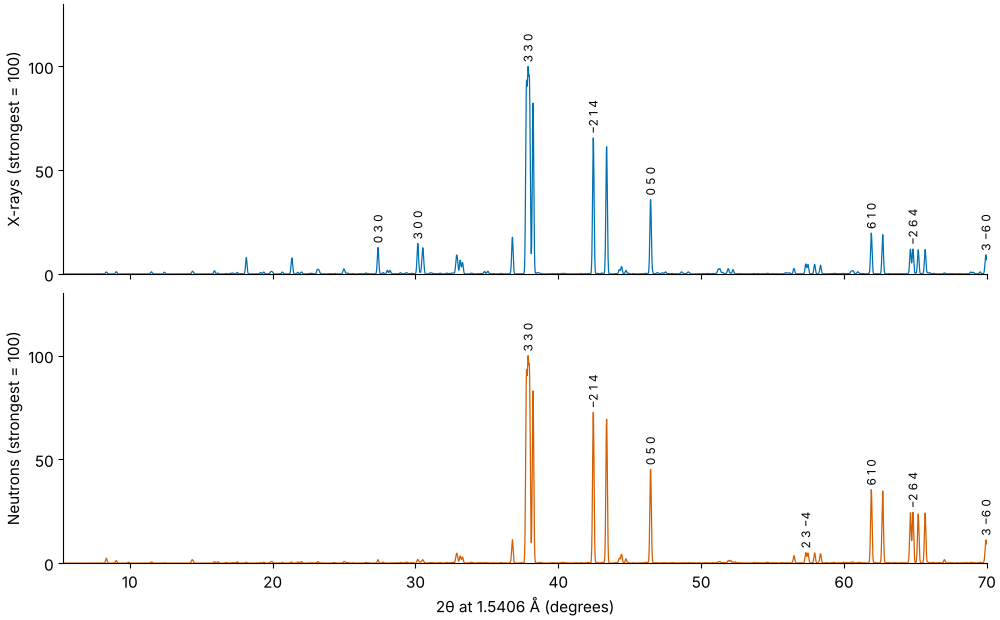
The calculated powder pattern of S1779, for X-rays (top) and neutrons (bottom). Lines are given a full width of 0.12°, and some strong peaks are labelled, in the conventional cell of S1779, by the reflection that adds the most at their top.

### Polymorph S1779

DFT's static cell, in P1, has a = 9.320, b = 10.778 and c = 11.742 Å, with α = 66.4°, β = 72.9° and γ = 75.7°. The thermal strain comes from the learned potential's phonons in twelve strained cells. To first order it is the elastic compliance times Σ E·γ/V, where E is a mode's energy with its zero-point part, γ its Grüneisen tensor and V the volume. At 300 K that gives 0.90%, 0.12% and 0.89% along a, b and c. The cell then has a = 9.404, b = 10.790 and c = 11.846 Å, with α = 66.2°, β = 72.8° and γ = 75.6°, which is 1.7% larger in volume. The fractional coordinates are left as DFT's.

#### Thermal motion

An atom of mass m has U = Σ E·e·e*/(m·ω²), averaged over the mesh's wave vectors and summed over the branches, where E is a mode's energy with its zero-point part and e the atom's part of its eigenvector. These come from the learned potential's harmonic phonons, on a mesh of 8×6×6. A finite mesh misses a little of the longest waves' motion. At 300 K the distinct sites have the following, in Å², with B = 8π²U for the mean.

| Element and Wyckoff letter | x | y | z | Least U | Middle | Greatest | Mean U | B |
| --- | --- | --- | --- | --- | --- | --- | --- | --- |
| Na a | 0.6082 | 0.9999 | 0.3685 | 0.0103 | 0.0108 | 0.0118 | 0.0110 | 0.87 |
| Na a | 0.9417 | 0.9999 | 0.0382 | 0.0108 | 0.0109 | 0.0112 | 0.0110 | 0.86 |
| Na a | 0.9446 | 0.9958 | 0.5391 | 0.0107 | 0.0116 | 0.0120 | 0.0115 | 0.90 |
| Na a | 0.4027 | 0.2240 | 0.7109 | 0.0109 | 0.0112 | 0.0115 | 0.0112 | 0.89 |
| Zn a | 0.3437 | 0.6155 | 0.0802 | 0.0102 | 0.0106 | 0.0109 | 0.0106 | 0.83 |
| Zn a | 0.3429 | 0.6110 | 0.8352 | 0.0100 | 0.0103 | 0.0109 | 0.0104 | 0.82 |
| Zn a | 0.6719 | 0.6150 | 0.2471 | 0.0104 | 0.0109 | 0.0114 | 0.0109 | 0.86 |
| Zn a | 0.6707 | 0.6097 | 0.0005 | 0.0104 | 0.0109 | 0.0113 | 0.0109 | 0.86 |
| Zn a | 0.6713 | 0.6174 | 0.7522 | 0.0106 | 0.0109 | 0.0114 | 0.0110 | 0.87 |
| Zn a | 0.6683 | 0.6158 | 0.4983 | 0.0104 | 0.0110 | 0.0117 | 0.0111 | 0.87 |
| Zn a | 0.0092 | 0.6180 | 0.9148 | 0.0105 | 0.0109 | 0.0112 | 0.0108 | 0.86 |
| Zn a | 0.0098 | 0.6179 | 0.6658 | 0.0105 | 0.0109 | 0.0111 | 0.0108 | 0.86 |
| Zn a | 0.0078 | 0.6187 | 0.4108 | 0.0106 | 0.0110 | 0.0110 | 0.0108 | 0.86 |
| Zn a | 0.0101 | 0.6170 | 0.1628 | 0.0106 | 0.0107 | 0.0112 | 0.0108 | 0.86 |
| Zn a | 0.3415 | 0.6153 | 0.5829 | 0.0104 | 0.0106 | 0.0110 | 0.0107 | 0.84 |
| Zn a | 0.3436 | 0.6103 | 0.3310 | 0.0102 | 0.0106 | 0.0114 | 0.0107 | 0.85 |
| Ag a | 0.4072 | 0.2190 | 0.2134 | 0.0093 | 0.0098 | 0.0104 | 0.0099 | 0.78 |
| Ag a | 0.2783 | 0.0049 | 0.2042 | 0.0095 | 0.0100 | 0.0101 | 0.0099 | 0.78 |
| Ag a | 0.2774 | 0.0019 | 0.7049 | 0.0099 | 0.0102 | 0.0109 | 0.0103 | 0.82 |
| Au a | 0.1494 | 0.7898 | 0.1900 | 0.0093 | 0.0099 | 0.0111 | 0.0101 | 0.80 |
| Au a | 0.1468 | 0.7930 | 0.9403 | 0.0095 | 0.0096 | 0.0111 | 0.0101 | 0.80 |
| Au a | 0.2068 | 0.4384 | 0.3030 | 0.0103 | 0.0105 | 0.0117 | 0.0108 | 0.85 |
| Au a | 0.2802 | 0.0034 | 0.4496 | 0.0093 | 0.0094 | 0.0096 | 0.0094 | 0.75 |
| Au a | 0.2041 | 0.4381 | 0.0573 | 0.0097 | 0.0099 | 0.0114 | 0.0103 | 0.82 |
| Au a | 0.4069 | 0.2156 | 0.4633 | 0.0097 | 0.0101 | 0.0109 | 0.0102 | 0.81 |
| Au a | 0.4770 | 0.7886 | 0.3564 | 0.0095 | 0.0099 | 0.0111 | 0.0102 | 0.80 |
| Au a | 0.4772 | 0.7947 | 0.1068 | 0.0095 | 0.0101 | 0.0120 | 0.0105 | 0.83 |
| Au a | 0.5321 | 0.4382 | 0.4754 | 0.0101 | 0.0104 | 0.0121 | 0.0109 | 0.86 |
| Au a | 0.6038 | 0.0046 | 0.6202 | 0.0095 | 0.0100 | 0.0105 | 0.0100 | 0.79 |
| Au a | 0.5359 | 0.4344 | 0.2243 | 0.0097 | 0.0102 | 0.0121 | 0.0107 | 0.84 |
| Au a | 0.7357 | 0.2239 | 0.6314 | 0.0108 | 0.0111 | 0.0120 | 0.0113 | 0.89 |
| Au a | 0.4764 | 0.7902 | 0.8589 | 0.0098 | 0.0100 | 0.0116 | 0.0105 | 0.83 |
| Au a | 0.4770 | 0.7929 | 0.6080 | 0.0097 | 0.0098 | 0.0112 | 0.0102 | 0.81 |
| Au a | 0.5354 | 0.4320 | 0.9768 | 0.0098 | 0.0102 | 0.0116 | 0.0105 | 0.83 |
| Au a | 0.6055 | 0.0079 | 0.1207 | 0.0091 | 0.0096 | 0.0097 | 0.0095 | 0.75 |
| Au a | 0.5346 | 0.4396 | 0.7246 | 0.0097 | 0.0099 | 0.0114 | 0.0103 | 0.81 |
| Au a | 0.7366 | 0.2159 | 0.1306 | 0.0098 | 0.0103 | 0.0107 | 0.0103 | 0.81 |
| Au a | 0.8099 | 0.7872 | 0.0253 | 0.0097 | 0.0100 | 0.0115 | 0.0104 | 0.82 |
| Au a | 0.8128 | 0.7910 | 0.7741 | 0.0100 | 0.0103 | 0.0125 | 0.0109 | 0.86 |
| Au a | 0.8717 | 0.4408 | 0.1373 | 0.0105 | 0.0108 | 0.0132 | 0.0115 | 0.91 |
| Au a | 0.9474 | 0.9999 | 0.2859 | 0.0093 | 0.0097 | 0.0100 | 0.0097 | 0.76 |
| Au a | 0.8735 | 0.4418 | 0.8885 | 0.0103 | 0.0105 | 0.0130 | 0.0113 | 0.89 |
| Au a | 0.0839 | 0.2160 | 0.2947 | 0.0103 | 0.0107 | 0.0111 | 0.0107 | 0.84 |
| Au a | 0.8108 | 0.7871 | 0.5245 | 0.0097 | 0.0099 | 0.0117 | 0.0104 | 0.82 |
| Au a | 0.8093 | 0.7931 | 0.2722 | 0.0095 | 0.0098 | 0.0118 | 0.0104 | 0.82 |
| Au a | 0.8668 | 0.4491 | 0.6376 | 0.0105 | 0.0112 | 0.0127 | 0.0115 | 0.91 |
| Au a | 0.9462 | 0.0017 | 0.7881 | 0.0097 | 0.0101 | 0.0104 | 0.0100 | 0.79 |
| Au a | 0.8695 | 0.4457 | 0.3861 | 0.0106 | 0.0115 | 0.0140 | 0.0120 | 0.95 |
| Au a | 0.0785 | 0.2159 | 0.8012 | 0.0100 | 0.0105 | 0.0113 | 0.0106 | 0.84 |
| Au a | 0.1498 | 0.7890 | 0.6913 | 0.0095 | 0.0099 | 0.0109 | 0.0101 | 0.80 |
| Au a | 0.1479 | 0.7898 | 0.4391 | 0.0096 | 0.0097 | 0.0110 | 0.0101 | 0.80 |
| Au a | 0.2046 | 0.4372 | 0.8078 | 0.0099 | 0.0101 | 0.0120 | 0.0107 | 0.84 |
| Au a | 0.2759 | 0.0074 | 0.9521 | 0.0094 | 0.0098 | 0.0099 | 0.0097 | 0.77 |
| Au a | 0.2008 | 0.4430 | 0.5569 | 0.0101 | 0.0105 | 0.0123 | 0.0109 | 0.86 |
| Au a | 0.4048 | 0.2189 | 0.9665 | 0.0094 | 0.0100 | 0.0102 | 0.0099 | 0.78 |
| Hg a | 0.7461 | 0.2225 | 0.8794 | 0.0099 | 0.0102 | 0.0108 | 0.0103 | 0.82 |
| Hg a | 0.6084 | 0.0098 | 0.8649 | 0.0098 | 0.0104 | 0.0108 | 0.0103 | 0.82 |
| Hg a | 0.0726 | 0.2143 | 0.0506 | 0.0098 | 0.0102 | 0.0104 | 0.0101 | 0.80 |
| Tl a | 0.7437 | 0.2143 | 0.3813 | 0.0099 | 0.0102 | 0.0108 | 0.0103 | 0.82 |
| Tl a | 0.0748 | 0.2177 | 0.5499 | 0.0099 | 0.0102 | 0.0108 | 0.0103 | 0.81 |

| T (K) | Mean U of Na | Mean U of Zn | Mean U of Ag | Mean U of Au | Mean U of Hg | Mean U of Tl |
| --- | --- | --- | --- | --- | --- | --- |
| 0 | 0.0035 | 0.0021 | 0.0016 | 0.0013 | 0.0012 | 0.0012 |
| 100 | 0.0050 | 0.0041 | 0.0037 | 0.0037 | 0.0036 | 0.0036 |
| 200 | 0.0079 | 0.0074 | 0.0068 | 0.0070 | 0.0069 | 0.0069 |
| 300 | 0.0112 | 0.0108 | 0.0100 | 0.0105 | 0.0103 | 0.0103 |
| 400 | 0.0145 | 0.0143 | 0.0133 | 0.0139 | 0.0136 | 0.0137 |
| 600 | 0.0214 | 0.0213 | 0.0199 | 0.0208 | 0.0204 | 0.0205 |
| 900 | 0.0319 | 0.0318 | 0.0297 | 0.0312 | 0.0306 | 0.0308 |

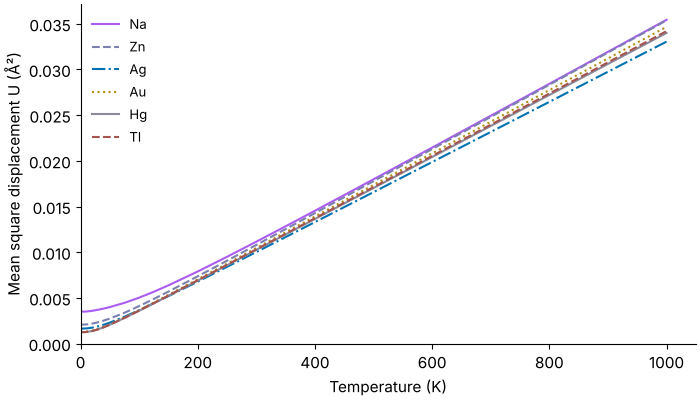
The harmonic mean square displacement along one direction in S1779, averaged over directions and over each element's atoms. What remains at 0 K is zero-point motion.

#### The strongest X-ray line, worked through

For 3 −2 0, d = 2.3802 Å, so 2θ = 37.77° and sin θ/λ = 0.2101 per Å. Each element's sum is over its atoms in the calculated cell of 60, and holds their phases and thermal factors.

| Element | f (electrons) | Sum, real part | Imaginary part |
| --- | --- | --- | --- |
| Na | 8.20 | 1.459 | −3.478 |
| Zn | 23.91 | 3.033 | −11.125 |
| Ag | 37.55 | 1.098 | −2.655 |
| Au | 66.43 | 9.431 | −31.316 |
| Hg | 67.22 | 0.825 | −2.769 |
| Tl | 67.96 | 0.546 | −1.849 |

Adding f times each sum gives |F| = 2911.7 electrons. The line's strength is |F|² times the number of equivalent reflections, 2, times the Lorentz and polarisation factor (1 + cos²2θ)/(sin²θ·cos θ) = 16.4. Neutrons have the same form without the factor 1 + cos²2θ.

#### Lines

From 2θ = 3.1° to 70°, 66 distinct reflections reach 1% of the strongest for X-rays or for neutrons. Reflections that overlap are listed apart.

| h k l | d (Å) | 2θ (°) | Equivalents | X-ray F (electrons) | X-ray strength (strongest = 100) | Neutron F (fm) | Neutron strength (strongest = 100) |
| --- | --- | --- | --- | --- | --- | --- | --- |
| 0 0 1 | 10.5758 | 8.35 | 2 | 65.3 | 1.1 | 15.4 | 2.8 |
| 0 1 0 | 9.7648 | 9.05 | 2 | 75.6 | 1.3 | 12.3 | 1.5 |
| 1 0 1 | 7.6856 | 11.50 | 2 | 86.7 | 1.1 | 9.7 | 0.6 |
| 0 1 −1 | 6.1631 | 14.36 | 2 | 101.7 | 0.9 | 16.5 | 1.1 |
| 1 1 2 | 5.5609 | 15.92 | 2 | 154.5 | 1.7 | 16.4 | 0.9 |
| 0 2 0 | 4.8824 | 18.16 | 2 | 410.3 | 9.4 | 14.5 | 0.5 |
| 1 2 0 | 4.5757 | 19.38 | 2 | 149.6 | 1.1 | 16.1 | 0.6 |
| 2 0 0 | 4.4427 | 19.97 | 2 | 155.1 | 1.1 | 18.6 | 0.7 |
| 2 1 0 | 4.2915 | 20.68 | 2 | 158.6 | 1.1 | 15.5 | 0.5 |
| 2 1 2 | 4.1683 | 21.30 | 2 | 161.8 | 1.0 | 16.9 | 0.5 |
| 1 0 −2 | 4.1600 | 21.34 | 2 | 330.9 | 4.4 | 7.2 | 0.1 |
| −1 1 2 | 4.1558 | 21.36 | 2 | 332.0 | 4.4 | 6.7 | 0.1 |
| 2 0 2 | 3.8428 | 23.13 | 2 | 246.1 | 2.0 | 13.0 | 0.3 |
| 2 2 2 | 3.8246 | 23.24 | 2 | 231.5 | 1.8 | 12.4 | 0.2 |
| 1 1 −2 | 3.5659 | 24.95 | 2 | 227.0 | 1.5 | 15.8 | 0.3 |
| −1 2 2 | 3.5580 | 25.01 | 2 | 226.3 | 1.5 | 15.4 | 0.3 |
| 0 3 0 | 3.2549 | 27.38 | 2 | 801.7 | 15.2 | 41.4 | 2.0 |
| 2 −1 2 | 3.1805 | 28.03 | 2 | 305.2 | 2.1 | 5.3 | 0.0 |
| 2 3 2 | 3.1599 | 28.22 | 2 | 292.1 | 1.9 | 4.3 | 0.0 |
| 3 0 0 | 2.9618 | 30.15 | 2 | 701.3 | 9.5 | 35.2 | 1.2 |
| 3 1 0 | 2.9591 | 30.18 | 2 | 665.9 | 8.5 | 30.5 | 0.9 |
| 1 1 4 | 2.9301 | 30.48 | 2 | 703.4 | 9.3 | 35.6 | 1.2 |
| 1 2 4 | 2.9246 | 30.54 | 2 | 661.3 | 8.2 | 30.3 | 0.9 |
| 3 −1 0 | 2.7240 | 32.85 | 2 | 679.6 | 7.4 | 68.5 | 3.8 |
| 3 2 0 | 2.7178 | 32.93 | 2 | 661.9 | 7.0 | 66.8 | 3.6 |
| 1 0 4 | 2.7016 | 33.13 | 2 | 698.4 | 7.7 | 70.8 | 4.0 |
| 1 3 4 | 2.6887 | 33.30 | 2 | 642.8 | 6.4 | 64.9 | 3.3 |
| 2 −2 2 | 2.5737 | 34.83 | 2 | 316.7 | 1.4 | 10.2 | 0.1 |
| 2 4 2 | 2.5573 | 35.06 | 2 | 337.1 | 1.6 | 12.9 | 0.1 |
| 0 4 0 | 2.4412 | 36.79 | 2 | 1293.5 | 20.9 | 142.4 | 13.3 |
| 3 −2 0 | 2.3802 | 37.77 | 2 | 2911.7 | 100.0 | 399.2 | 100.0 |
| 3 3 0 | 2.3733 | 37.88 | 2 | 2919.5 | 99.9 | 400.2 | 99.9 |
| 1 −1 4 | 2.3668 | 37.99 | 2 | 2904.2 | 98.2 | 398.7 | 98.7 |
| 1 4 4 | 2.3523 | 38.23 | 2 | 2918.5 | 97.8 | 400.9 | 98.7 |
| −2 1 4 | 2.1277 | 42.45 | 2 | 2922.1 | 77.6 | 411.0 | 86.0 |
| 4 2 4 | 2.0842 | 43.38 | 2 | 2898.0 | 72.7 | 410.1 | 82.4 |
| 3 −3 0 | 2.0445 | 44.27 | 2 | 516.2 | 2.2 | 74.0 | 2.6 |
| 3 4 0 | 2.0384 | 44.41 | 2 | 509.0 | 2.1 | 73.7 | 2.6 |
| 1 −2 4 | 2.0370 | 44.44 | 2 | 525.8 | 2.3 | 75.4 | 2.7 |
| 1 5 4 | 2.0241 | 44.74 | 2 | 496.0 | 2.0 | 72.1 | 2.4 |
| 0 5 0 | 1.9530 | 46.46 | 2 | 2368.7 | 41.6 | 351.2 | 53.6 |
| 4 4 4 | 1.9123 | 47.51 | 2 | 381.6 | 1.0 | 15.5 | 0.1 |
| 2 2 −4 | 1.7830 | 51.19 | 2 | 667.8 | 2.7 | 39.7 | 0.6 |
| −2 4 4 | 1.7790 | 51.32 | 2 | 670.9 | 2.7 | 40.0 | 0.6 |
| 4 −1 4 | 1.7604 | 51.90 | 2 | 688.8 | 2.7 | 43.6 | 0.7 |
| 4 5 4 | 1.7500 | 52.23 | 2 | 642.6 | 2.3 | 36.0 | 0.5 |
| 0 6 0 | 1.6275 | 56.50 | 2 | 768.6 | 2.8 | 115.4 | 4.2 |
| 2 3 −4 | 1.6059 | 57.33 | 2 | 1100.8 | 5.6 | 137.9 | 5.9 |
| −2 5 4 | 1.6021 | 57.48 | 2 | 1069.1 | 5.2 | 134.1 | 5.5 |
| 4 −2 4 | 1.5902 | 57.95 | 2 | 1104.4 | 5.5 | 138.8 | 5.8 |
| 4 6 4 | 1.5800 | 58.36 | 2 | 1052.1 | 4.9 | 132.7 | 5.3 |
| 3 −5 0 | 1.5293 | 60.49 | 2 | 537.7 | 1.2 | 31.6 | 0.3 |
| 1 −4 4 | 1.5269 | 60.59 | 2 | 531.6 | 1.1 | 31.3 | 0.3 |
| 3 6 0 | 1.5252 | 60.67 | 2 | 518.3 | 1.1 | 28.1 | 0.2 |
| 1 7 4 | 1.5184 | 60.97 | 2 | 523.6 | 1.1 | 28.6 | 0.2 |
| 6 1 0 | 1.4975 | 61.91 | 2 | 2446.5 | 23.2 | 390.9 | 41.9 |
| 2 3 8 | 1.4804 | 62.71 | 2 | 2439.2 | 22.4 | 391.6 | 41.2 |
| 2 4 −4 | 1.4405 | 64.65 | 2 | 2000.8 | 14.1 | 333.9 | 28.7 |
| −2 6 4 | 1.4370 | 64.83 | 2 | 2011.5 | 14.2 | 336.0 | 28.9 |
| 4 −3 4 | 1.4298 | 65.20 | 2 | 1975.6 | 13.5 | 331.6 | 28.0 |
| 4 7 4 | 1.4204 | 65.68 | 2 | 2011.6 | 13.8 | 337.0 | 28.6 |
| 0 7 0 | 1.3950 | 67.04 | 2 | 425.7 | 0.6 | 89.6 | 2.0 |
| 6 −2 0 | 1.3620 | 68.88 | 2 | 606.9 | 1.1 | 41.9 | 0.4 |
| 2 0 8 | 1.3508 | 69.54 | 2 | 602.7 | 1.1 | 41.8 | 0.4 |
| 3 −6 0 | 1.3444 | 69.91 | 2 | 1386.3 | 5.7 | 189.8 | 8.3 |
| 1 −5 4 | 1.3432 | 69.99 | 2 | 1399.4 | 5.8 | 191.6 | 8.5 |

### Limits

As a test, six supercells were drawn from the harmonic phonons' own distribution of displacements, with zero-point motion. This is the rms force that the harmonic constants miss in them, as a share of the whole, at the first of 100, 300 and 600 K where it passes 40%. The test's supercell is smaller than the phonons', and has harmonic constants of its own. A large share need not shift an element's mean frequency much.

| T (K) | All atoms of S1779 | Na | Zn | Ag | Au | Hg | Tl |
| --- | --- | --- | --- | --- | --- | --- | --- |
| 600 | 44% | 30% | 41% | 40% | 46% | 40% | 36% |

Texture, absorption, anomalous scattering and diffuse scattering are left out. Neutrons are strongly absorbed by natural Hg, and that absorption is left out. In S1779 44% of the rms force at 600 K isn't harmonic, so its values at that temperature and above are rough. No separate long-range electric term is added to the phonons, so the splitting of longitudinal from transverse optical modes is missing at Γ and rough near it.

## Local structure and the atoms' vibrations of polymorph S1779

The phonons here are calculated in the learned interatomic potential that was used for the structure search.

Total scattering and X-ray absorption fine structure see distances between atoms, blurred by vibration. Neighbours tend to move together, so the blur is less than their separate motions would give. For two atoms joined by the unit vector d, the mean square relative displacement is σ² = d·U₁·d + d·U₂·d − 2⟨(d·u₁)(d·u₂)⟩, where U is an atom's own mean square displacement and the last term is summed over all the phonons with their phases.

### Polymorph S1779

The phonons are the learned potential's, from a supercell of 2580 atoms and a mesh of 8×6×6 wave vectors. Distances are those of its static structure, with no thermal expansion.

#### Near contacts

Each row is a set of contacts that symmetry makes equal, in the first shell of its two elements. Two elements are listed if their shortest distance is within 1.25 times the larger of their nearest-neighbour distances. A shell ends at the widest gap in their distances that begins within 1.35 times the shortest. σ² is in Å². The last column is the share of the two atoms' separate motion at 300 K that their moving together removes.

| Pair | Length (Å) | In the primitive cell | σ² at 20 K | σ² at 100 K | σ² at 200 K | σ² at 300 K | σ² at 450 K | σ² at 600 K | Correlation |
| --- | --- | --- | --- | --- | --- | --- | --- | --- | --- |
| Na–Ag | 2.910 | 1 | 0.0045 | 0.0059 | 0.0090 | 0.0127 | 0.0185 | 0.0244 | 42% |
| Na–Ag | 2.916 | 1 | 0.0045 | 0.0059 | 0.0091 | 0.0128 | 0.0187 | 0.0246 | 41% |
| Na–Au | 2.872 | 1 | 0.0038 | 0.0050 | 0.0076 | 0.0107 | 0.0155 | 0.0204 | 48% |
| Na–Au | 2.877 | 1 | 0.0041 | 0.0052 | 0.0081 | 0.0113 | 0.0164 | 0.0217 | 51% |
| Na–Au | 2.881 | 1 | 0.0039 | 0.0051 | 0.0078 | 0.0109 | 0.0159 | 0.0209 | 49% |
| Na–Au | 2.886 | 1 | 0.0040 | 0.0052 | 0.0080 | 0.0112 | 0.0163 | 0.0215 | 49% |
| Na–Au | 2.889 | 1 | 0.0040 | 0.0052 | 0.0081 | 0.0113 | 0.0165 | 0.0217 | 48% |
| Na–Au | 2.893 | 1 | 0.0040 | 0.0052 | 0.0080 | 0.0113 | 0.0164 | 0.0216 | 47% |
| Na–Au | 2.894 | 1 | 0.0041 | 0.0053 | 0.0082 | 0.0115 | 0.0168 | 0.0221 | 48% |
| Na–Au | 2.896 | 1 | 0.0040 | 0.0053 | 0.0082 | 0.0116 | 0.0168 | 0.0222 | 43% |
| Na–Au | 2.896 | 1 | 0.0040 | 0.0053 | 0.0081 | 0.0114 | 0.0166 | 0.0218 | 48% |
| Na–Au | 2.900 | 1 | 0.0040 | 0.0053 | 0.0081 | 0.0114 | 0.0166 | 0.0219 | 46% |
| Na–Au | 2.905 | 1 | 0.0040 | 0.0053 | 0.0082 | 0.0115 | 0.0167 | 0.0220 | 46% |
| Na–Au | 2.905 | 1 | 0.0040 | 0.0053 | 0.0082 | 0.0115 | 0.0168 | 0.0221 | 47% |
| Na–Au | 2.905 | 1 | 0.0041 | 0.0054 | 0.0084 | 0.0119 | 0.0173 | 0.0228 | 44% |
| Na–Au | 2.911 | 1 | 0.0041 | 0.0055 | 0.0085 | 0.0120 | 0.0174 | 0.0230 | 41% |
| Na–Au | 2.916 | 1 | 0.0041 | 0.0055 | 0.0085 | 0.0120 | 0.0175 | 0.0230 | 46% |
| Na–Au | 2.917 | 1 | 0.0041 | 0.0055 | 0.0086 | 0.0121 | 0.0176 | 0.0232 | 46% |
| Na–Au | 2.921 | 1 | 0.0041 | 0.0055 | 0.0086 | 0.0121 | 0.0177 | 0.0233 | 45% |
| Na–Au | 2.923 | 1 | 0.0041 | 0.0056 | 0.0087 | 0.0123 | 0.0179 | 0.0236 | 41% |
| Na–Au | 2.930 | 1 | 0.0042 | 0.0056 | 0.0087 | 0.0123 | 0.0178 | 0.0235 | 46% |
| Na–Au | 2.931 | 1 | 0.0041 | 0.0056 | 0.0087 | 0.0123 | 0.0179 | 0.0237 | 40% |
| Na–Au | 2.931 | 1 | 0.0042 | 0.0056 | 0.0088 | 0.0124 | 0.0180 | 0.0238 | 41% |
| Na–Au | 2.933 | 1 | 0.0041 | 0.0055 | 0.0087 | 0.0122 | 0.0178 | 0.0235 | 42% |
| Na–Au | 2.933 | 1 | 0.0041 | 0.0055 | 0.0086 | 0.0122 | 0.0178 | 0.0234 | 42% |
| Na–Au | 2.939 | 1 | 0.0042 | 0.0056 | 0.0089 | 0.0126 | 0.0183 | 0.0241 | 42% |
| Na–Au | 2.944 | 1 | 0.0042 | 0.0057 | 0.0090 | 0.0127 | 0.0185 | 0.0244 | 43% |
| Na–Au | 2.946 | 1 | 0.0042 | 0.0057 | 0.0091 | 0.0128 | 0.0187 | 0.0247 | 41% |
| Na–Au | 2.947 | 1 | 0.0042 | 0.0057 | 0.0089 | 0.0126 | 0.0183 | 0.0242 | 41% |
| Na–Au | 2.951 | 1 | 0.0042 | 0.0058 | 0.0092 | 0.0130 | 0.0190 | 0.0251 | 41% |
| Na–Au | 2.952 | 1 | 0.0042 | 0.0058 | 0.0091 | 0.0130 | 0.0189 | 0.0249 | 37% |
| Na–Au | 2.953 | 1 | 0.0043 | 0.0060 | 0.0095 | 0.0135 | 0.0196 | 0.0259 | 39% |
| Na–Au | 2.958 | 1 | 0.0042 | 0.0057 | 0.0089 | 0.0126 | 0.0183 | 0.0242 | 37% |
| Na–Au | 2.960 | 1 | 0.0043 | 0.0059 | 0.0093 | 0.0132 | 0.0192 | 0.0254 | 37% |
| Na–Au | 2.962 | 1 | 0.0043 | 0.0059 | 0.0093 | 0.0132 | 0.0193 | 0.0255 | 37% |
| Na–Au | 2.966 | 1 | 0.0043 | 0.0060 | 0.0095 | 0.0134 | 0.0196 | 0.0259 | 37% |
| Na–Au | 2.971 | 1 | 0.0042 | 0.0059 | 0.0093 | 0.0132 | 0.0193 | 0.0255 | 35% |
| Na–Au | 2.982 | 1 | 0.0043 | 0.0060 | 0.0096 | 0.0136 | 0.0199 | 0.0263 | 36% |
| Na–Au | 2.986 | 1 | 0.0043 | 0.0060 | 0.0095 | 0.0134 | 0.0196 | 0.0259 | 36% |
| Na–Au | 2.990 | 1 | 0.0043 | 0.0060 | 0.0095 | 0.0135 | 0.0197 | 0.0260 | 34% |
| Na–Au | 3.013 | 1 | 0.0044 | 0.0063 | 0.0101 | 0.0144 | 0.0211 | 0.0279 | 36% |
| Na–Au | 3.026 | 1 | 0.0045 | 0.0065 | 0.0105 | 0.0150 | 0.0219 | 0.0290 | 35% |
| Na–Hg | 2.930 | 1 | 0.0040 | 0.0052 | 0.0080 | 0.0112 | 0.0163 | 0.0215 | 47% |
| Na–Hg | 2.936 | 1 | 0.0040 | 0.0053 | 0.0082 | 0.0115 | 0.0168 | 0.0221 | 47% |
| Na–Hg | 2.940 | 1 | 0.0040 | 0.0053 | 0.0082 | 0.0115 | 0.0168 | 0.0221 | 47% |
| Na–Tl | 2.936 | 1 | 0.0038 | 0.0048 | 0.0073 | 0.0102 | 0.0148 | 0.0195 | 50% |
| Na–Tl | 2.936 | 1 | 0.0038 | 0.0049 | 0.0073 | 0.0102 | 0.0148 | 0.0195 | 51% |
| Na–Tl | 2.975 | 1 | 0.0040 | 0.0052 | 0.0079 | 0.0111 | 0.0162 | 0.0213 | 49% |
| Zn–Zn | 2.889 | 1 | 0.0039 | 0.0062 | 0.0108 | 0.0157 | 0.0232 | 0.0308 | 28% |
| Zn–Zn | 2.908 | 1 | 0.0039 | 0.0063 | 0.0110 | 0.0160 | 0.0236 | 0.0314 | 26% |
| Zn–Zn | 2.908 | 1 | 0.0039 | 0.0063 | 0.0110 | 0.0160 | 0.0236 | 0.0313 | 26% |
| Zn–Zn | 2.916 | 1 | 0.0039 | 0.0064 | 0.0112 | 0.0163 | 0.0242 | 0.0320 | 26% |
| Zn–Zn | 2.918 | 1 | 0.0040 | 0.0066 | 0.0114 | 0.0166 | 0.0246 | 0.0327 | 25% |
| Zn–Zn | 2.920 | 1 | 0.0040 | 0.0066 | 0.0115 | 0.0168 | 0.0249 | 0.0330 | 24% |
| Zn–Zn | 2.921 | 1 | 0.0039 | 0.0063 | 0.0109 | 0.0159 | 0.0235 | 0.0311 | 25% |
| Zn–Zn | 2.922 | 1 | 0.0039 | 0.0062 | 0.0108 | 0.0156 | 0.0231 | 0.0307 | 25% |
| Zn–Zn | 2.923 | 1 | 0.0039 | 0.0065 | 0.0113 | 0.0165 | 0.0244 | 0.0324 | 24% |
| Zn–Zn | 2.924 | 1 | 0.0039 | 0.0065 | 0.0112 | 0.0163 | 0.0242 | 0.0321 | 24% |
| Zn–Zn | 2.932 | 1 | 0.0039 | 0.0065 | 0.0112 | 0.0164 | 0.0242 | 0.0321 | 24% |
| Zn–Zn | 2.941 | 1 | 0.0039 | 0.0066 | 0.0115 | 0.0168 | 0.0249 | 0.0330 | 23% |
| Zn–Zn | 2.945 | 1 | 0.0039 | 0.0065 | 0.0113 | 0.0164 | 0.0243 | 0.0322 | 24% |
| Zn–Zn | 2.953 | 1 | 0.0040 | 0.0066 | 0.0115 | 0.0167 | 0.0247 | 0.0328 | 24% |
| Zn–Zn | 2.958 | 1 | 0.0039 | 0.0064 | 0.0112 | 0.0163 | 0.0241 | 0.0319 | 23% |
| Zn–Zn | 2.962 | 1 | 0.0040 | 0.0068 | 0.0120 | 0.0175 | 0.0258 | 0.0343 | 21% |
| Zn–Zn | 2.972 | 1 | 0.0040 | 0.0068 | 0.0119 | 0.0173 | 0.0256 | 0.0340 | 22% |
| Zn–Zn | 2.981 | 1 | 0.0040 | 0.0069 | 0.0121 | 0.0176 | 0.0260 | 0.0346 | 19% |
| Zn–Zn | 2.981 | 1 | 0.0040 | 0.0067 | 0.0116 | 0.0170 | 0.0251 | 0.0333 | 20% |
| Zn–Zn | 2.982 | 1 | 0.0040 | 0.0069 | 0.0121 | 0.0176 | 0.0261 | 0.0346 | 21% |
| Zn–Zn | 2.985 | 1 | 0.0040 | 0.0069 | 0.0122 | 0.0178 | 0.0263 | 0.0350 | 19% |
| Zn–Zn | 2.991 | 1 | 0.0040 | 0.0069 | 0.0121 | 0.0177 | 0.0262 | 0.0348 | 18% |
| Zn–Zn | 2.994 | 1 | 0.0040 | 0.0069 | 0.0121 | 0.0176 | 0.0260 | 0.0346 | 19% |
| Zn–Zn | 3.004 | 1 | 0.0041 | 0.0070 | 0.0124 | 0.0180 | 0.0267 | 0.0354 | 18% |
| Zn–Au | 2.662 | 1 | 0.0024 | 0.0036 | 0.0060 | 0.0087 | 0.0128 | 0.0169 | 60% |
| Zn–Au | 2.664 | 1 | 0.0024 | 0.0036 | 0.0060 | 0.0086 | 0.0127 | 0.0169 | 60% |
| Zn–Au | 2.667 | 1 | 0.0024 | 0.0035 | 0.0060 | 0.0086 | 0.0127 | 0.0169 | 58% |
| Zn–Au | 2.668 | 1 | 0.0024 | 0.0036 | 0.0060 | 0.0087 | 0.0128 | 0.0170 | 57% |
| Zn–Au | 2.668 | 1 | 0.0024 | 0.0036 | 0.0060 | 0.0087 | 0.0128 | 0.0169 | 58% |
| Zn–Au | 2.668 | 1 | 0.0025 | 0.0036 | 0.0062 | 0.0089 | 0.0132 | 0.0174 | 59% |
| Zn–Au | 2.673 | 1 | 0.0025 | 0.0037 | 0.0062 | 0.0090 | 0.0133 | 0.0177 | 58% |
| Zn–Au | 2.674 | 1 | 0.0025 | 0.0037 | 0.0062 | 0.0090 | 0.0132 | 0.0175 | 56% |
| Zn–Au | 2.674 | 1 | 0.0025 | 0.0037 | 0.0062 | 0.0089 | 0.0132 | 0.0175 | 58% |
| Zn–Au | 2.674 | 1 | 0.0025 | 0.0036 | 0.0061 | 0.0089 | 0.0131 | 0.0173 | 57% |
| Zn–Au | 2.675 | 1 | 0.0025 | 0.0037 | 0.0063 | 0.0091 | 0.0134 | 0.0178 | 58% |
| Zn–Au | 2.677 | 1 | 0.0025 | 0.0038 | 0.0065 | 0.0094 | 0.0139 | 0.0184 | 59% |
| Zn–Au | 2.677 | 1 | 0.0025 | 0.0037 | 0.0063 | 0.0091 | 0.0134 | 0.0177 | 57% |
| Zn–Au | 2.677 | 1 | 0.0025 | 0.0037 | 0.0063 | 0.0092 | 0.0135 | 0.0179 | 59% |
| Zn–Au | 2.678 | 1 | 0.0025 | 0.0037 | 0.0063 | 0.0091 | 0.0135 | 0.0179 | 56% |
| Zn–Au | 2.678 | 1 | 0.0025 | 0.0038 | 0.0065 | 0.0093 | 0.0138 | 0.0183 | 58% |
| Zn–Au | 2.680 | 1 | 0.0025 | 0.0037 | 0.0063 | 0.0091 | 0.0135 | 0.0179 | 56% |
| Zn–Au | 2.680 | 1 | 0.0025 | 0.0037 | 0.0062 | 0.0090 | 0.0133 | 0.0177 | 57% |
| Zn–Au | 2.680 | 1 | 0.0025 | 0.0037 | 0.0063 | 0.0092 | 0.0135 | 0.0179 | 57% |
| Zn–Au | 2.680 | 1 | 0.0025 | 0.0037 | 0.0063 | 0.0092 | 0.0135 | 0.0179 | 56% |
| Zn–Au | 2.680 | 1 | 0.0025 | 0.0037 | 0.0063 | 0.0091 | 0.0134 | 0.0177 | 57% |
| Zn–Au | 2.681 | 1 | 0.0025 | 0.0038 | 0.0064 | 0.0093 | 0.0138 | 0.0182 | 56% |
| Zn–Au | 2.681 | 1 | 0.0025 | 0.0037 | 0.0063 | 0.0091 | 0.0135 | 0.0179 | 56% |
| Zn–Au | 2.681 | 1 | 0.0025 | 0.0037 | 0.0062 | 0.0090 | 0.0133 | 0.0176 | 57% |
| Zn–Au | 2.682 | 1 | 0.0025 | 0.0037 | 0.0064 | 0.0092 | 0.0136 | 0.0180 | 56% |
| Zn–Au | 2.682 | 1 | 0.0025 | 0.0038 | 0.0064 | 0.0093 | 0.0137 | 0.0181 | 57% |
| Zn–Au | 2.683 | 1 | 0.0025 | 0.0039 | 0.0066 | 0.0096 | 0.0142 | 0.0188 | 58% |
| Zn–Au | 2.683 | 1 | 0.0025 | 0.0038 | 0.0066 | 0.0095 | 0.0140 | 0.0186 | 58% |
| Zn–Au | 2.683 | 1 | 0.0025 | 0.0037 | 0.0063 | 0.0090 | 0.0133 | 0.0177 | 56% |
| Zn–Au | 2.684 | 1 | 0.0025 | 0.0039 | 0.0066 | 0.0096 | 0.0141 | 0.0187 | 57% |
| Zn–Au | 2.684 | 1 | 0.0026 | 0.0039 | 0.0066 | 0.0096 | 0.0141 | 0.0187 | 57% |
| Zn–Au | 2.685 | 1 | 0.0025 | 0.0037 | 0.0063 | 0.0092 | 0.0135 | 0.0180 | 56% |
| Zn–Au | 2.685 | 1 | 0.0025 | 0.0038 | 0.0065 | 0.0095 | 0.0140 | 0.0185 | 55% |
| Zn–Au | 2.686 | 1 | 0.0025 | 0.0038 | 0.0066 | 0.0095 | 0.0140 | 0.0186 | 56% |
| Zn–Au | 2.687 | 1 | 0.0025 | 0.0038 | 0.0064 | 0.0093 | 0.0138 | 0.0183 | 55% |
| Zn–Au | 2.688 | 1 | 0.0025 | 0.0038 | 0.0064 | 0.0093 | 0.0137 | 0.0182 | 55% |
| Zn–Au | 2.688 | 1 | 0.0025 | 0.0038 | 0.0065 | 0.0094 | 0.0139 | 0.0185 | 55% |
| Zn–Au | 2.689 | 1 | 0.0026 | 0.0039 | 0.0067 | 0.0097 | 0.0144 | 0.0190 | 56% |
| Zn–Au | 2.690 | 1 | 0.0025 | 0.0038 | 0.0065 | 0.0095 | 0.0140 | 0.0185 | 55% |
| Zn–Au | 2.691 | 1 | 0.0025 | 0.0038 | 0.0065 | 0.0095 | 0.0140 | 0.0186 | 56% |
| Zn–Au | 2.693 | 1 | 0.0026 | 0.0039 | 0.0066 | 0.0096 | 0.0141 | 0.0187 | 54% |
| Zn–Au | 2.693 | 1 | 0.0026 | 0.0039 | 0.0066 | 0.0096 | 0.0142 | 0.0189 | 55% |
| Zn–Au | 2.693 | 1 | 0.0026 | 0.0039 | 0.0067 | 0.0098 | 0.0144 | 0.0191 | 56% |
| Zn–Au | 2.693 | 1 | 0.0025 | 0.0039 | 0.0066 | 0.0096 | 0.0142 | 0.0188 | 54% |
| Zn–Au | 2.694 | 1 | 0.0026 | 0.0040 | 0.0069 | 0.0100 | 0.0148 | 0.0196 | 57% |
| Zn–Au | 2.694 | 1 | 0.0026 | 0.0039 | 0.0067 | 0.0097 | 0.0143 | 0.0190 | 55% |
| Zn–Au | 2.694 | 1 | 0.0026 | 0.0040 | 0.0069 | 0.0100 | 0.0148 | 0.0196 | 56% |
| Zn–Au | 2.695 | 1 | 0.0026 | 0.0039 | 0.0067 | 0.0098 | 0.0144 | 0.0191 | 55% |
| Zn–Au | 2.695 | 1 | 0.0026 | 0.0039 | 0.0067 | 0.0097 | 0.0143 | 0.0189 | 55% |
| Zn–Au | 2.695 | 1 | 0.0026 | 0.0040 | 0.0068 | 0.0099 | 0.0146 | 0.0194 | 55% |
| Zn–Au | 2.697 | 1 | 0.0026 | 0.0040 | 0.0068 | 0.0099 | 0.0147 | 0.0195 | 54% |
| Zn–Au | 2.697 | 1 | 0.0025 | 0.0039 | 0.0066 | 0.0096 | 0.0141 | 0.0187 | 53% |
| Zn–Au | 2.697 | 1 | 0.0026 | 0.0040 | 0.0069 | 0.0099 | 0.0147 | 0.0195 | 55% |
| Zn–Au | 2.697 | 1 | 0.0026 | 0.0041 | 0.0070 | 0.0102 | 0.0150 | 0.0199 | 56% |
| Zn–Au | 2.697 | 1 | 0.0026 | 0.0039 | 0.0067 | 0.0098 | 0.0144 | 0.0191 | 56% |
| Zn–Au | 2.697 | 1 | 0.0026 | 0.0040 | 0.0069 | 0.0100 | 0.0148 | 0.0196 | 54% |
| Zn–Au | 2.697 | 1 | 0.0026 | 0.0039 | 0.0068 | 0.0098 | 0.0145 | 0.0192 | 55% |
| Zn–Au | 2.698 | 1 | 0.0026 | 0.0039 | 0.0067 | 0.0098 | 0.0144 | 0.0192 | 54% |
| Zn–Au | 2.698 | 1 | 0.0026 | 0.0040 | 0.0068 | 0.0099 | 0.0146 | 0.0194 | 54% |
| Zn–Au | 2.698 | 1 | 0.0026 | 0.0039 | 0.0067 | 0.0097 | 0.0143 | 0.0190 | 53% |
| Zn–Au | 2.699 | 1 | 0.0026 | 0.0039 | 0.0067 | 0.0098 | 0.0144 | 0.0191 | 53% |
| Zn–Au | 2.699 | 1 | 0.0026 | 0.0040 | 0.0069 | 0.0101 | 0.0149 | 0.0197 | 54% |
| Zn–Au | 2.700 | 1 | 0.0026 | 0.0041 | 0.0070 | 0.0102 | 0.0150 | 0.0199 | 55% |
| Zn–Au | 2.700 | 1 | 0.0026 | 0.0040 | 0.0069 | 0.0100 | 0.0148 | 0.0196 | 54% |
| Zn–Au | 2.701 | 1 | 0.0026 | 0.0040 | 0.0069 | 0.0100 | 0.0148 | 0.0196 | 53% |
| Zn–Au | 2.702 | 1 | 0.0026 | 0.0040 | 0.0070 | 0.0101 | 0.0149 | 0.0198 | 53% |
| Zn–Au | 2.703 | 1 | 0.0026 | 0.0040 | 0.0069 | 0.0101 | 0.0149 | 0.0197 | 53% |
| Zn–Au | 2.704 | 1 | 0.0026 | 0.0040 | 0.0069 | 0.0101 | 0.0149 | 0.0198 | 52% |
| Zn–Au | 2.704 | 1 | 0.0027 | 0.0042 | 0.0073 | 0.0106 | 0.0157 | 0.0209 | 55% |
| Zn–Au | 2.705 | 1 | 0.0026 | 0.0040 | 0.0068 | 0.0099 | 0.0147 | 0.0195 | 54% |
| Zn–Au | 2.707 | 1 | 0.0026 | 0.0040 | 0.0069 | 0.0099 | 0.0147 | 0.0195 | 53% |
| Zn–Au | 2.709 | 1 | 0.0026 | 0.0041 | 0.0071 | 0.0103 | 0.0152 | 0.0202 | 53% |
| Zn–Au | 2.709 | 1 | 0.0026 | 0.0041 | 0.0070 | 0.0102 | 0.0151 | 0.0200 | 52% |
| Zn–Au | 2.712 | 1 | 0.0026 | 0.0042 | 0.0072 | 0.0105 | 0.0156 | 0.0206 | 51% |
| Zn–Au | 2.712 | 1 | 0.0027 | 0.0042 | 0.0073 | 0.0106 | 0.0157 | 0.0209 | 54% |
| Zn–Au | 2.714 | 1 | 0.0026 | 0.0042 | 0.0072 | 0.0104 | 0.0154 | 0.0205 | 51% |
| Zn–Au | 2.715 | 1 | 0.0027 | 0.0044 | 0.0077 | 0.0112 | 0.0166 | 0.0220 | 54% |
| Zn–Au | 2.716 | 1 | 0.0027 | 0.0042 | 0.0074 | 0.0107 | 0.0158 | 0.0210 | 52% |
| Zn–Au | 2.717 | 1 | 0.0027 | 0.0042 | 0.0072 | 0.0105 | 0.0156 | 0.0207 | 51% |
| Zn–Au | 2.717 | 1 | 0.0027 | 0.0042 | 0.0073 | 0.0107 | 0.0158 | 0.0209 | 52% |
| Zn–Au | 2.717 | 1 | 0.0027 | 0.0042 | 0.0073 | 0.0106 | 0.0157 | 0.0208 | 52% |
| Zn–Au | 2.718 | 1 | 0.0027 | 0.0042 | 0.0072 | 0.0104 | 0.0154 | 0.0205 | 50% |
| Zn–Au | 2.720 | 1 | 0.0027 | 0.0043 | 0.0074 | 0.0107 | 0.0159 | 0.0211 | 50% |
| Zn–Au | 2.721 | 1 | 0.0027 | 0.0044 | 0.0076 | 0.0110 | 0.0163 | 0.0217 | 50% |
| Zn–Au | 2.723 | 1 | 0.0027 | 0.0043 | 0.0074 | 0.0108 | 0.0160 | 0.0212 | 50% |
| Zn–Au | 2.724 | 1 | 0.0027 | 0.0042 | 0.0073 | 0.0106 | 0.0156 | 0.0207 | 50% |
| Zn–Au | 2.726 | 1 | 0.0027 | 0.0042 | 0.0073 | 0.0107 | 0.0158 | 0.0210 | 50% |
| Zn–Au | 2.728 | 1 | 0.0027 | 0.0042 | 0.0073 | 0.0106 | 0.0157 | 0.0208 | 48% |
| Zn–Au | 2.728 | 1 | 0.0027 | 0.0042 | 0.0073 | 0.0106 | 0.0157 | 0.0209 | 48% |
| Zn–Au | 2.728 | 1 | 0.0027 | 0.0043 | 0.0074 | 0.0107 | 0.0159 | 0.0211 | 49% |
| Zn–Au | 2.730 | 1 | 0.0027 | 0.0043 | 0.0074 | 0.0107 | 0.0159 | 0.0210 | 49% |
| Zn–Au | 2.732 | 1 | 0.0027 | 0.0043 | 0.0075 | 0.0109 | 0.0161 | 0.0214 | 49% |
| Zn–Au | 2.739 | 1 | 0.0027 | 0.0044 | 0.0078 | 0.0113 | 0.0167 | 0.0222 | 48% |
| Zn–Au | 2.746 | 1 | 0.0028 | 0.0045 | 0.0079 | 0.0115 | 0.0171 | 0.0227 | 47% |
| Zn–Au | 2.746 | 1 | 0.0028 | 0.0046 | 0.0080 | 0.0117 | 0.0173 | 0.0230 | 47% |
| Zn–Au | 2.747 | 1 | 0.0028 | 0.0046 | 0.0080 | 0.0117 | 0.0173 | 0.0230 | 46% |
| Ag–Ag | 2.885 | 1 | 0.0026 | 0.0042 | 0.0073 | 0.0106 | 0.0158 | 0.0209 | 46% |
| Ag–Au | 2.871 | 1 | 0.0022 | 0.0038 | 0.0069 | 0.0101 | 0.0150 | 0.0199 | 52% |
| Ag–Au | 2.872 | 1 | 0.0022 | 0.0037 | 0.0066 | 0.0097 | 0.0144 | 0.0191 | 53% |
| Ag–Au | 2.875 | 1 | 0.0023 | 0.0038 | 0.0068 | 0.0100 | 0.0149 | 0.0198 | 51% |
| Ag–Au | 2.881 | 1 | 0.0022 | 0.0038 | 0.0068 | 0.0099 | 0.0148 | 0.0196 | 51% |
| Ag–Au | 2.882 | 1 | 0.0023 | 0.0039 | 0.0070 | 0.0103 | 0.0153 | 0.0203 | 49% |
| Ag–Au | 2.888 | 1 | 0.0023 | 0.0040 | 0.0072 | 0.0105 | 0.0156 | 0.0207 | 51% |
| Ag–Au | 2.891 | 1 | 0.0023 | 0.0039 | 0.0071 | 0.0104 | 0.0154 | 0.0205 | 47% |
| Ag–Au | 2.891 | 1 | 0.0023 | 0.0038 | 0.0069 | 0.0101 | 0.0150 | 0.0199 | 51% |
| Ag–Au | 2.894 | 1 | 0.0023 | 0.0040 | 0.0072 | 0.0106 | 0.0158 | 0.0209 | 49% |
| Ag–Au | 2.894 | 1 | 0.0023 | 0.0040 | 0.0072 | 0.0105 | 0.0156 | 0.0208 | 46% |
| Ag–Au | 2.895 | 1 | 0.0023 | 0.0040 | 0.0071 | 0.0105 | 0.0156 | 0.0207 | 49% |
| Ag–Au | 2.896 | 1 | 0.0023 | 0.0040 | 0.0072 | 0.0106 | 0.0158 | 0.0209 | 49% |
| Ag–Au | 2.897 | 1 | 0.0023 | 0.0040 | 0.0072 | 0.0105 | 0.0156 | 0.0207 | 48% |
| Ag–Au | 2.914 | 1 | 0.0024 | 0.0042 | 0.0075 | 0.0110 | 0.0163 | 0.0217 | 43% |
| Ag–Au | 2.915 | 1 | 0.0024 | 0.0042 | 0.0075 | 0.0110 | 0.0164 | 0.0218 | 44% |
| Ag–Au | 2.916 | 1 | 0.0024 | 0.0042 | 0.0076 | 0.0112 | 0.0166 | 0.0221 | 46% |
| Ag–Au | 2.917 | 1 | 0.0024 | 0.0041 | 0.0075 | 0.0110 | 0.0163 | 0.0216 | 42% |
| Ag–Au | 2.918 | 1 | 0.0024 | 0.0043 | 0.0078 | 0.0115 | 0.0170 | 0.0227 | 45% |
| Ag–Au | 2.921 | 1 | 0.0024 | 0.0042 | 0.0075 | 0.0111 | 0.0164 | 0.0218 | 46% |
| Ag–Au | 2.921 | 1 | 0.0024 | 0.0044 | 0.0080 | 0.0117 | 0.0174 | 0.0231 | 41% |
| Ag–Au | 2.927 | 1 | 0.0024 | 0.0042 | 0.0076 | 0.0112 | 0.0166 | 0.0220 | 41% |
| Ag–Au | 2.930 | 1 | 0.0024 | 0.0045 | 0.0081 | 0.0120 | 0.0178 | 0.0236 | 40% |
| Ag–Au | 2.931 | 1 | 0.0025 | 0.0046 | 0.0083 | 0.0122 | 0.0182 | 0.0242 | 40% |
| Ag–Au | 2.937 | 1 | 0.0024 | 0.0043 | 0.0079 | 0.0115 | 0.0172 | 0.0228 | 39% |
| Ag–Au | 2.940 | 1 | 0.0025 | 0.0047 | 0.0085 | 0.0125 | 0.0186 | 0.0247 | 38% |
| Ag–Au | 2.941 | 1 | 0.0025 | 0.0047 | 0.0085 | 0.0125 | 0.0187 | 0.0248 | 39% |
| Ag–Au | 2.945 | 1 | 0.0026 | 0.0049 | 0.0089 | 0.0131 | 0.0195 | 0.0259 | 39% |
| Ag–Au | 2.948 | 1 | 0.0025 | 0.0045 | 0.0082 | 0.0121 | 0.0180 | 0.0239 | 37% |
| Ag–Au | 2.965 | 1 | 0.0025 | 0.0047 | 0.0086 | 0.0126 | 0.0188 | 0.0249 | 36% |
| Ag–Au | 2.982 | 1 | 0.0026 | 0.0050 | 0.0092 | 0.0135 | 0.0202 | 0.0268 | 33% |
| Ag–Hg | 2.896 | 1 | 0.0022 | 0.0038 | 0.0069 | 0.0101 | 0.0150 | 0.0199 | 50% |
| Tl–Ag | 2.899 | 1 | 0.0022 | 0.0037 | 0.0065 | 0.0096 | 0.0142 | 0.0188 | 53% |
| Au–Au | 2.864 | 1 | 0.0019 | 0.0035 | 0.0064 | 0.0094 | 0.0140 | 0.0187 | 54% |
| Au–Au | 2.872 | 1 | 0.0019 | 0.0036 | 0.0065 | 0.0096 | 0.0143 | 0.0191 | 53% |
| Au–Au | 2.872 | 1 | 0.0019 | 0.0037 | 0.0068 | 0.0101 | 0.0150 | 0.0199 | 48% |
| Au–Au | 2.879 | 1 | 0.0020 | 0.0039 | 0.0072 | 0.0106 | 0.0158 | 0.0210 | 49% |
| Au–Au | 2.880 | 1 | 0.0019 | 0.0036 | 0.0065 | 0.0096 | 0.0143 | 0.0191 | 50% |
| Au–Au | 2.885 | 1 | 0.0020 | 0.0038 | 0.0070 | 0.0103 | 0.0154 | 0.0205 | 48% |
| Au–Au | 2.886 | 1 | 0.0019 | 0.0037 | 0.0068 | 0.0101 | 0.0150 | 0.0199 | 50% |
| Au–Au | 2.887 | 1 | 0.0019 | 0.0037 | 0.0069 | 0.0101 | 0.0151 | 0.0200 | 52% |
| Au–Au | 2.888 | 1 | 0.0019 | 0.0037 | 0.0068 | 0.0100 | 0.0149 | 0.0199 | 50% |
| Au–Au | 2.891 | 1 | 0.0019 | 0.0038 | 0.0069 | 0.0103 | 0.0153 | 0.0203 | 51% |
| Au–Au | 2.891 | 1 | 0.0019 | 0.0037 | 0.0068 | 0.0101 | 0.0150 | 0.0199 | 50% |
| Au–Au | 2.893 | 1 | 0.0020 | 0.0038 | 0.0070 | 0.0104 | 0.0154 | 0.0205 | 47% |
| Au–Au | 2.894 | 1 | 0.0020 | 0.0038 | 0.0071 | 0.0105 | 0.0156 | 0.0208 | 45% |
| Au–Au | 2.898 | 1 | 0.0020 | 0.0038 | 0.0069 | 0.0103 | 0.0153 | 0.0203 | 49% |
| Au–Au | 2.900 | 1 | 0.0020 | 0.0039 | 0.0073 | 0.0108 | 0.0160 | 0.0213 | 45% |
| Au–Au | 2.900 | 1 | 0.0021 | 0.0042 | 0.0078 | 0.0115 | 0.0171 | 0.0227 | 44% |
| Au–Au | 2.900 | 1 | 0.0019 | 0.0038 | 0.0069 | 0.0102 | 0.0152 | 0.0202 | 49% |
| Au–Au | 2.901 | 1 | 0.0020 | 0.0039 | 0.0072 | 0.0106 | 0.0158 | 0.0210 | 46% |
| Au–Au | 2.901 | 1 | 0.0020 | 0.0039 | 0.0072 | 0.0106 | 0.0158 | 0.0210 | 48% |
| Au–Au | 2.901 | 1 | 0.0020 | 0.0040 | 0.0074 | 0.0110 | 0.0164 | 0.0218 | 47% |
| Au–Au | 2.904 | 1 | 0.0020 | 0.0038 | 0.0071 | 0.0104 | 0.0155 | 0.0206 | 50% |
| Au–Au | 2.908 | 1 | 0.0020 | 0.0039 | 0.0072 | 0.0106 | 0.0158 | 0.0210 | 47% |
| Au–Au | 2.909 | 1 | 0.0021 | 0.0041 | 0.0076 | 0.0112 | 0.0167 | 0.0222 | 44% |
| Au–Au | 2.910 | 1 | 0.0020 | 0.0038 | 0.0071 | 0.0105 | 0.0156 | 0.0207 | 48% |
| Au–Au | 2.910 | 1 | 0.0021 | 0.0042 | 0.0078 | 0.0115 | 0.0172 | 0.0228 | 46% |
| Au–Au | 2.911 | 1 | 0.0021 | 0.0041 | 0.0076 | 0.0112 | 0.0168 | 0.0223 | 48% |
| Au–Au | 2.912 | 1 | 0.0020 | 0.0038 | 0.0070 | 0.0103 | 0.0154 | 0.0205 | 46% |
| Au–Au | 2.915 | 1 | 0.0020 | 0.0038 | 0.0070 | 0.0104 | 0.0154 | 0.0205 | 47% |
| Au–Au | 2.915 | 1 | 0.0020 | 0.0038 | 0.0070 | 0.0104 | 0.0155 | 0.0206 | 46% |
| Au–Au | 2.916 | 1 | 0.0020 | 0.0040 | 0.0074 | 0.0109 | 0.0163 | 0.0216 | 46% |
| Au–Au | 2.917 | 1 | 0.0020 | 0.0040 | 0.0074 | 0.0109 | 0.0162 | 0.0215 | 46% |
| Au–Au | 2.917 | 1 | 0.0020 | 0.0041 | 0.0075 | 0.0111 | 0.0166 | 0.0220 | 45% |
| Au–Au | 2.917 | 1 | 0.0021 | 0.0043 | 0.0081 | 0.0120 | 0.0178 | 0.0237 | 46% |
| Au–Au | 2.917 | 1 | 0.0020 | 0.0040 | 0.0074 | 0.0109 | 0.0163 | 0.0217 | 45% |
| Au–Au | 2.919 | 1 | 0.0020 | 0.0039 | 0.0071 | 0.0105 | 0.0157 | 0.0208 | 45% |
| Au–Au | 2.920 | 1 | 0.0021 | 0.0043 | 0.0079 | 0.0117 | 0.0175 | 0.0233 | 45% |
| Au–Au | 2.921 | 1 | 0.0021 | 0.0042 | 0.0078 | 0.0115 | 0.0172 | 0.0228 | 46% |
| Au–Au | 2.921 | 1 | 0.0020 | 0.0041 | 0.0077 | 0.0113 | 0.0169 | 0.0224 | 47% |
| Au–Au | 2.923 | 1 | 0.0021 | 0.0041 | 0.0077 | 0.0114 | 0.0169 | 0.0225 | 46% |
| Au–Au | 2.923 | 1 | 0.0020 | 0.0040 | 0.0074 | 0.0109 | 0.0163 | 0.0217 | 45% |
| Au–Au | 2.925 | 1 | 0.0020 | 0.0040 | 0.0074 | 0.0109 | 0.0162 | 0.0216 | 45% |
| Au–Au | 2.925 | 1 | 0.0020 | 0.0039 | 0.0072 | 0.0107 | 0.0159 | 0.0212 | 45% |
| Au–Au | 2.925 | 1 | 0.0021 | 0.0043 | 0.0080 | 0.0118 | 0.0176 | 0.0234 | 45% |
| Au–Au | 2.925 | 1 | 0.0020 | 0.0040 | 0.0074 | 0.0109 | 0.0163 | 0.0217 | 43% |
| Au–Au | 2.927 | 1 | 0.0021 | 0.0041 | 0.0077 | 0.0114 | 0.0169 | 0.0225 | 44% |
| Au–Au | 2.928 | 1 | 0.0021 | 0.0042 | 0.0077 | 0.0114 | 0.0170 | 0.0226 | 45% |
| Au–Au | 2.929 | 1 | 0.0021 | 0.0043 | 0.0080 | 0.0119 | 0.0177 | 0.0235 | 45% |
| Au–Au | 2.929 | 1 | 0.0021 | 0.0043 | 0.0079 | 0.0117 | 0.0175 | 0.0233 | 43% |
| Au–Au | 2.929 | 1 | 0.0021 | 0.0043 | 0.0081 | 0.0119 | 0.0178 | 0.0237 | 43% |
| Au–Au | 2.931 | 1 | 0.0021 | 0.0041 | 0.0076 | 0.0112 | 0.0167 | 0.0222 | 43% |
| Au–Au | 2.931 | 1 | 0.0022 | 0.0045 | 0.0084 | 0.0124 | 0.0185 | 0.0246 | 43% |
| Au–Au | 2.932 | 1 | 0.0021 | 0.0042 | 0.0078 | 0.0116 | 0.0172 | 0.0229 | 43% |
| Au–Au | 2.932 | 1 | 0.0021 | 0.0043 | 0.0081 | 0.0119 | 0.0178 | 0.0237 | 42% |
| Au–Au | 2.932 | 1 | 0.0021 | 0.0045 | 0.0083 | 0.0123 | 0.0183 | 0.0244 | 40% |
| Au–Au | 2.934 | 1 | 0.0021 | 0.0043 | 0.0080 | 0.0118 | 0.0175 | 0.0233 | 44% |
| Au–Au | 2.934 | 1 | 0.0021 | 0.0043 | 0.0080 | 0.0119 | 0.0177 | 0.0236 | 45% |
| Au–Au | 2.935 | 1 | 0.0020 | 0.0041 | 0.0077 | 0.0114 | 0.0169 | 0.0225 | 43% |
| Au–Au | 2.937 | 1 | 0.0020 | 0.0041 | 0.0076 | 0.0112 | 0.0167 | 0.0222 | 42% |
| Au–Au | 2.938 | 1 | 0.0021 | 0.0042 | 0.0078 | 0.0115 | 0.0171 | 0.0228 | 44% |
| Au–Au | 2.940 | 1 | 0.0021 | 0.0042 | 0.0078 | 0.0115 | 0.0171 | 0.0228 | 41% |
| Au–Au | 2.942 | 1 | 0.0021 | 0.0042 | 0.0078 | 0.0115 | 0.0172 | 0.0229 | 42% |
| Au–Au | 2.942 | 1 | 0.0021 | 0.0042 | 0.0079 | 0.0117 | 0.0174 | 0.0232 | 40% |
| Au–Au | 2.943 | 1 | 0.0021 | 0.0042 | 0.0078 | 0.0116 | 0.0173 | 0.0230 | 41% |
| Au–Au | 2.944 | 1 | 0.0021 | 0.0042 | 0.0077 | 0.0115 | 0.0171 | 0.0227 | 39% |
| Au–Au | 2.944 | 1 | 0.0021 | 0.0044 | 0.0082 | 0.0121 | 0.0180 | 0.0240 | 39% |
| Au–Au | 2.945 | 1 | 0.0021 | 0.0042 | 0.0078 | 0.0115 | 0.0171 | 0.0228 | 41% |
| Au–Au | 2.946 | 1 | 0.0021 | 0.0044 | 0.0083 | 0.0122 | 0.0183 | 0.0243 | 40% |
| Au–Au | 2.947 | 1 | 0.0021 | 0.0043 | 0.0081 | 0.0119 | 0.0178 | 0.0236 | 42% |
| Au–Au | 2.947 | 1 | 0.0022 | 0.0046 | 0.0087 | 0.0129 | 0.0192 | 0.0255 | 44% |
| Au–Au | 2.948 | 1 | 0.0021 | 0.0043 | 0.0079 | 0.0118 | 0.0175 | 0.0233 | 40% |
| Au–Au | 2.949 | 1 | 0.0021 | 0.0042 | 0.0079 | 0.0117 | 0.0174 | 0.0231 | 42% |
| Au–Au | 2.949 | 1 | 0.0021 | 0.0043 | 0.0080 | 0.0118 | 0.0176 | 0.0234 | 40% |
| Au–Au | 2.949 | 1 | 0.0022 | 0.0045 | 0.0085 | 0.0126 | 0.0188 | 0.0250 | 42% |
| Au–Au | 2.950 | 1 | 0.0022 | 0.0047 | 0.0088 | 0.0130 | 0.0194 | 0.0259 | 37% |
| Au–Au | 2.951 | 1 | 0.0022 | 0.0045 | 0.0084 | 0.0124 | 0.0185 | 0.0247 | 40% |
| Au–Au | 2.951 | 1 | 0.0022 | 0.0047 | 0.0088 | 0.0131 | 0.0195 | 0.0260 | 35% |
| Au–Au | 2.955 | 1 | 0.0022 | 0.0046 | 0.0085 | 0.0126 | 0.0188 | 0.0250 | 39% |
| Au–Au | 2.956 | 1 | 0.0021 | 0.0044 | 0.0083 | 0.0123 | 0.0183 | 0.0244 | 37% |
| Au–Au | 2.959 | 1 | 0.0022 | 0.0046 | 0.0085 | 0.0126 | 0.0188 | 0.0250 | 40% |
| Au–Au | 2.960 | 1 | 0.0023 | 0.0049 | 0.0091 | 0.0135 | 0.0202 | 0.0268 | 37% |
| Au–Au | 2.960 | 1 | 0.0021 | 0.0044 | 0.0082 | 0.0121 | 0.0180 | 0.0240 | 39% |
| Au–Au | 2.961 | 1 | 0.0022 | 0.0046 | 0.0086 | 0.0128 | 0.0191 | 0.0254 | 38% |
| Au–Au | 2.962 | 1 | 0.0023 | 0.0049 | 0.0092 | 0.0136 | 0.0202 | 0.0269 | 40% |
| Au–Au | 2.964 | 1 | 0.0023 | 0.0051 | 0.0096 | 0.0142 | 0.0211 | 0.0281 | 41% |
| Au–Au | 2.965 | 1 | 0.0023 | 0.0050 | 0.0094 | 0.0140 | 0.0208 | 0.0277 | 41% |
| Au–Au | 2.965 | 1 | 0.0022 | 0.0047 | 0.0087 | 0.0129 | 0.0193 | 0.0257 | 41% |
| Au–Au | 2.966 | 1 | 0.0021 | 0.0045 | 0.0084 | 0.0124 | 0.0186 | 0.0247 | 38% |
| Au–Au | 2.967 | 1 | 0.0024 | 0.0054 | 0.0102 | 0.0152 | 0.0227 | 0.0302 | 31% |
| Au–Au | 2.968 | 1 | 0.0022 | 0.0047 | 0.0089 | 0.0132 | 0.0196 | 0.0261 | 39% |
| Au–Au | 2.968 | 1 | 0.0023 | 0.0050 | 0.0094 | 0.0140 | 0.0209 | 0.0278 | 35% |
| Au–Au | 2.968 | 1 | 0.0022 | 0.0046 | 0.0086 | 0.0128 | 0.0190 | 0.0253 | 37% |
| Au–Au | 2.969 | 1 | 0.0023 | 0.0049 | 0.0093 | 0.0138 | 0.0206 | 0.0274 | 38% |
| Au–Au | 2.970 | 1 | 0.0022 | 0.0047 | 0.0088 | 0.0131 | 0.0195 | 0.0260 | 34% |
| Au–Au | 2.972 | 1 | 0.0022 | 0.0048 | 0.0089 | 0.0132 | 0.0197 | 0.0262 | 34% |
| Au–Au | 2.974 | 1 | 0.0022 | 0.0047 | 0.0088 | 0.0131 | 0.0195 | 0.0259 | 34% |
| Au–Au | 2.975 | 1 | 0.0022 | 0.0047 | 0.0087 | 0.0129 | 0.0192 | 0.0256 | 34% |
| Au–Au | 2.976 | 1 | 0.0022 | 0.0048 | 0.0091 | 0.0135 | 0.0201 | 0.0268 | 37% |
| Au–Au | 2.977 | 1 | 0.0022 | 0.0048 | 0.0090 | 0.0133 | 0.0198 | 0.0264 | 32% |
| Au–Au | 2.978 | 1 | 0.0023 | 0.0050 | 0.0095 | 0.0141 | 0.0210 | 0.0280 | 36% |
| Au–Au | 2.978 | 1 | 0.0023 | 0.0052 | 0.0097 | 0.0144 | 0.0215 | 0.0286 | 36% |
| Au–Au | 2.979 | 1 | 0.0022 | 0.0048 | 0.0089 | 0.0132 | 0.0197 | 0.0263 | 33% |
| Au–Au | 2.982 | 1 | 0.0022 | 0.0047 | 0.0089 | 0.0131 | 0.0196 | 0.0261 | 32% |
| Au–Au | 2.984 | 1 | 0.0022 | 0.0049 | 0.0091 | 0.0135 | 0.0202 | 0.0269 | 34% |
| Au–Au | 2.987 | 1 | 0.0022 | 0.0049 | 0.0092 | 0.0137 | 0.0204 | 0.0271 | 34% |
| Au–Au | 2.989 | 1 | 0.0022 | 0.0049 | 0.0092 | 0.0136 | 0.0204 | 0.0271 | 33% |
| Au–Au | 2.995 | 1 | 0.0024 | 0.0053 | 0.0100 | 0.0149 | 0.0222 | 0.0295 | 33% |
| Au–Au | 2.995 | 1 | 0.0024 | 0.0054 | 0.0102 | 0.0152 | 0.0227 | 0.0302 | 34% |
| Au–Au | 2.998 | 1 | 0.0024 | 0.0055 | 0.0105 | 0.0155 | 0.0232 | 0.0309 | 35% |
| Au–Au | 3.325 | 1 | 0.0030 | 0.0077 | 0.0148 | 0.0221 | 0.0330 | 0.0439 | 9% |
| Au–Au | 3.374 | 1 | 0.0029 | 0.0075 | 0.0143 | 0.0213 | 0.0319 | 0.0425 | 8% |
| Au–Au | 3.391 | 1 | 0.0030 | 0.0078 | 0.0151 | 0.0224 | 0.0335 | 0.0446 | 9% |
| Au–Au | 3.398 | 1 | 0.0031 | 0.0082 | 0.0158 | 0.0236 | 0.0352 | 0.0469 | 7% |
| Au–Au | 3.416 | 1 | 0.0031 | 0.0083 | 0.0159 | 0.0237 | 0.0355 | 0.0473 | 8% |
| Au–Au | 3.419 | 1 | 0.0028 | 0.0072 | 0.0138 | 0.0205 | 0.0306 | 0.0408 | 11% |
| Au–Au | 3.420 | 1 | 0.0028 | 0.0071 | 0.0136 | 0.0203 | 0.0303 | 0.0404 | 11% |
| Au–Au | 3.425 | 1 | 0.0028 | 0.0071 | 0.0136 | 0.0202 | 0.0301 | 0.0401 | 11% |
| Au–Au | 3.441 | 1 | 0.0028 | 0.0070 | 0.0134 | 0.0199 | 0.0297 | 0.0395 | 11% |
| Au–Au | 3.451 | 1 | 0.0028 | 0.0070 | 0.0135 | 0.0201 | 0.0300 | 0.0399 | 10% |
| Au–Au | 3.496 | 1 | 0.0028 | 0.0071 | 0.0136 | 0.0202 | 0.0301 | 0.0401 | 13% |
| Au–Au | 3.522 | 1 | 0.0029 | 0.0075 | 0.0145 | 0.0216 | 0.0322 | 0.0429 | 10% |
| Hg–Au | 2.884 | 1 | 0.0019 | 0.0036 | 0.0065 | 0.0096 | 0.0143 | 0.0190 | 51% |
| Hg–Au | 2.888 | 1 | 0.0020 | 0.0038 | 0.0070 | 0.0104 | 0.0154 | 0.0205 | 52% |
| Hg–Au | 2.906 | 1 | 0.0020 | 0.0039 | 0.0072 | 0.0106 | 0.0157 | 0.0209 | 47% |
| Hg–Au | 2.907 | 1 | 0.0019 | 0.0037 | 0.0068 | 0.0101 | 0.0150 | 0.0199 | 52% |
| Hg–Au | 2.912 | 1 | 0.0019 | 0.0037 | 0.0069 | 0.0102 | 0.0151 | 0.0201 | 52% |
| Hg–Au | 2.914 | 1 | 0.0020 | 0.0038 | 0.0070 | 0.0103 | 0.0154 | 0.0205 | 48% |
| Hg–Au | 2.920 | 1 | 0.0020 | 0.0039 | 0.0072 | 0.0106 | 0.0158 | 0.0210 | 51% |
| Hg–Au | 2.923 | 1 | 0.0020 | 0.0039 | 0.0073 | 0.0108 | 0.0160 | 0.0213 | 47% |
| Hg–Au | 2.923 | 1 | 0.0020 | 0.0041 | 0.0075 | 0.0111 | 0.0166 | 0.0221 | 45% |
| Hg–Au | 2.924 | 1 | 0.0020 | 0.0040 | 0.0073 | 0.0108 | 0.0161 | 0.0215 | 49% |
| Hg–Au | 2.928 | 1 | 0.0020 | 0.0040 | 0.0074 | 0.0109 | 0.0162 | 0.0216 | 46% |
| Hg–Au | 2.934 | 1 | 0.0021 | 0.0042 | 0.0077 | 0.0114 | 0.0170 | 0.0227 | 42% |
| Hg–Au | 2.935 | 1 | 0.0020 | 0.0041 | 0.0076 | 0.0112 | 0.0167 | 0.0222 | 48% |
| Hg–Au | 2.935 | 1 | 0.0021 | 0.0042 | 0.0078 | 0.0115 | 0.0172 | 0.0229 | 45% |
| Hg–Au | 2.935 | 1 | 0.0021 | 0.0042 | 0.0079 | 0.0117 | 0.0174 | 0.0231 | 43% |
| Hg–Au | 2.941 | 1 | 0.0020 | 0.0040 | 0.0074 | 0.0110 | 0.0163 | 0.0217 | 48% |
| Hg–Au | 2.945 | 1 | 0.0021 | 0.0042 | 0.0079 | 0.0117 | 0.0174 | 0.0232 | 43% |
| Hg–Au | 2.948 | 1 | 0.0021 | 0.0043 | 0.0080 | 0.0119 | 0.0177 | 0.0235 | 42% |
| Hg–Au | 2.950 | 1 | 0.0020 | 0.0041 | 0.0076 | 0.0112 | 0.0167 | 0.0222 | 48% |
| Hg–Au | 2.951 | 1 | 0.0021 | 0.0042 | 0.0079 | 0.0116 | 0.0173 | 0.0230 | 48% |
| Hg–Au | 2.951 | 1 | 0.0021 | 0.0043 | 0.0080 | 0.0118 | 0.0176 | 0.0235 | 42% |
| Hg–Au | 2.953 | 1 | 0.0020 | 0.0041 | 0.0077 | 0.0113 | 0.0169 | 0.0225 | 46% |
| Hg–Au | 2.953 | 1 | 0.0021 | 0.0044 | 0.0081 | 0.0120 | 0.0179 | 0.0238 | 41% |
| Hg–Au | 2.957 | 1 | 0.0021 | 0.0043 | 0.0080 | 0.0119 | 0.0177 | 0.0235 | 46% |
| Hg–Au | 2.957 | 1 | 0.0021 | 0.0042 | 0.0079 | 0.0117 | 0.0174 | 0.0232 | 46% |
| Hg–Au | 2.963 | 1 | 0.0021 | 0.0044 | 0.0083 | 0.0122 | 0.0182 | 0.0242 | 45% |
| Hg–Au | 2.967 | 1 | 0.0022 | 0.0046 | 0.0085 | 0.0126 | 0.0188 | 0.0250 | 38% |
| Hg–Au | 2.976 | 1 | 0.0021 | 0.0046 | 0.0085 | 0.0126 | 0.0189 | 0.0251 | 38% |
| Hg–Au | 2.977 | 1 | 0.0022 | 0.0047 | 0.0087 | 0.0129 | 0.0193 | 0.0257 | 37% |
| Hg–Au | 2.981 | 1 | 0.0021 | 0.0044 | 0.0083 | 0.0123 | 0.0183 | 0.0243 | 38% |
| Tl–Au | 2.912 | 1 | 0.0019 | 0.0037 | 0.0069 | 0.0102 | 0.0152 | 0.0201 | 49% |
| Tl–Au | 2.917 | 1 | 0.0019 | 0.0037 | 0.0067 | 0.0099 | 0.0148 | 0.0197 | 51% |
| Tl–Au | 2.925 | 1 | 0.0019 | 0.0037 | 0.0069 | 0.0102 | 0.0151 | 0.0201 | 49% |
| Tl–Au | 2.929 | 1 | 0.0020 | 0.0038 | 0.0071 | 0.0105 | 0.0156 | 0.0207 | 48% |
| Tl–Au | 2.943 | 1 | 0.0020 | 0.0038 | 0.0071 | 0.0104 | 0.0156 | 0.0207 | 51% |
| Tl–Au | 2.948 | 1 | 0.0020 | 0.0040 | 0.0074 | 0.0109 | 0.0162 | 0.0216 | 45% |
| Tl–Au | 2.948 | 1 | 0.0020 | 0.0040 | 0.0074 | 0.0110 | 0.0163 | 0.0217 | 48% |
| Tl–Au | 2.961 | 1 | 0.0020 | 0.0040 | 0.0075 | 0.0111 | 0.0165 | 0.0220 | 49% |
| Tl–Au | 2.967 | 1 | 0.0021 | 0.0043 | 0.0081 | 0.0119 | 0.0178 | 0.0236 | 43% |
| Tl–Au | 2.969 | 1 | 0.0021 | 0.0044 | 0.0082 | 0.0121 | 0.0181 | 0.0240 | 44% |
| Tl–Au | 2.973 | 1 | 0.0021 | 0.0044 | 0.0082 | 0.0121 | 0.0181 | 0.0241 | 41% |
| Tl–Au | 2.974 | 1 | 0.0021 | 0.0042 | 0.0077 | 0.0114 | 0.0170 | 0.0227 | 48% |
| Tl–Au | 2.983 | 1 | 0.0021 | 0.0044 | 0.0082 | 0.0121 | 0.0180 | 0.0240 | 47% |
| Tl–Au | 2.986 | 1 | 0.0020 | 0.0042 | 0.0078 | 0.0116 | 0.0172 | 0.0229 | 45% |
| Tl–Au | 2.988 | 1 | 0.0022 | 0.0046 | 0.0085 | 0.0126 | 0.0189 | 0.0251 | 40% |
| Tl–Au | 2.989 | 1 | 0.0022 | 0.0047 | 0.0087 | 0.0129 | 0.0193 | 0.0256 | 39% |
| Tl–Au | 2.999 | 1 | 0.0021 | 0.0043 | 0.0080 | 0.0119 | 0.0177 | 0.0235 | 45% |
| Tl–Au | 2.999 | 1 | 0.0021 | 0.0043 | 0.0081 | 0.0120 | 0.0178 | 0.0237 | 46% |
| Tl–Au | 3.007 | 1 | 0.0022 | 0.0047 | 0.0088 | 0.0131 | 0.0195 | 0.0260 | 37% |
| Tl–Au | 3.016 | 1 | 0.0021 | 0.0045 | 0.0084 | 0.0125 | 0.0186 | 0.0248 | 44% |
| Hg–Hg | 2.942 | 1 | 0.0018 | 0.0034 | 0.0063 | 0.0093 | 0.0139 | 0.0184 | 53% |

Where a shell is narrow, a measurement sees its thermal σ² and the static variance of its lengths added together. By kind, and split at any gap of over 0.2 Å, these are:

| Pair | Contacts in the primitive cell | Mean length (Å) | Static variance (Å²) | Thermal σ² at 20 K (Å²) | At 300 K | Range of lengths (Å) | Range of σ² at 300 K |
| --- | --- | --- | --- | --- | --- | --- | --- |
| Na–Ag | 2 | 2.913 | 0.0000 | 0.0045 | 0.0128 | 2.910 to 2.916 | 0.0127 to 0.0128 |
| Na–Au | 40 | 2.932 | 0.0014 | 0.0042 | 0.0124 | 2.872 to 3.026 | 0.0107 to 0.0150 |
| Na–Hg | 3 | 2.935 | 0.0000 | 0.0040 | 0.0114 | 2.930 to 2.940 | 0.0112 to 0.0115 |
| Na–Tl | 3 | 2.949 | 0.0003 | 0.0038 | 0.0105 | 2.936 to 2.975 | 0.0102 to 0.0111 |
| Zn–Zn | 24 | 2.947 | 0.0010 | 0.0040 | 0.0168 | 2.889 to 3.004 | 0.0156 to 0.0180 |
| Zn–Au | 96 | 2.697 | 0.0004 | 0.0026 | 0.0098 | 2.662 to 2.747 | 0.0086 to 0.0117 |
| Ag–Ag | 1 | 2.885 | 0.0000 | 0.0026 | 0.0106 | 2.885 to 2.885 | 0.0106 to 0.0106 |
| Ag–Au | 30 | 2.913 | 0.0008 | 0.0024 | 0.0112 | 2.871 to 2.982 | 0.0097 to 0.0135 |
| Ag–Hg | 1 | 2.896 | 0.0000 | 0.0022 | 0.0101 | 2.896 to 2.896 | 0.0101 to 0.0101 |
| Tl–Ag | 1 | 2.899 | 0.0000 | 0.0022 | 0.0096 | 2.899 to 2.899 | 0.0096 to 0.0096 |
| Au–Au from 2.86 Å | 108 | 2.935 | 0.0010 | 0.0021 | 0.0119 | 2.864 to 2.998 | 0.0094 to 0.0155 |
| Au–Au from 3.33 Å | 12 | 3.423 | 0.0025 | 0.0029 | 0.0213 | 3.325 to 3.522 | 0.0199 to 0.0237 |
| Hg–Au | 30 | 2.938 | 0.0006 | 0.0020 | 0.0113 | 2.884 to 2.981 | 0.0096 to 0.0129 |
| Tl–Au | 20 | 2.967 | 0.0009 | 0.0021 | 0.0115 | 2.912 to 3.016 | 0.0099 to 0.0131 |
| Hg–Hg | 1 | 2.942 | 0.0000 | 0.0018 | 0.0093 | 2.942 to 2.942 | 0.0093 to 0.0093 |

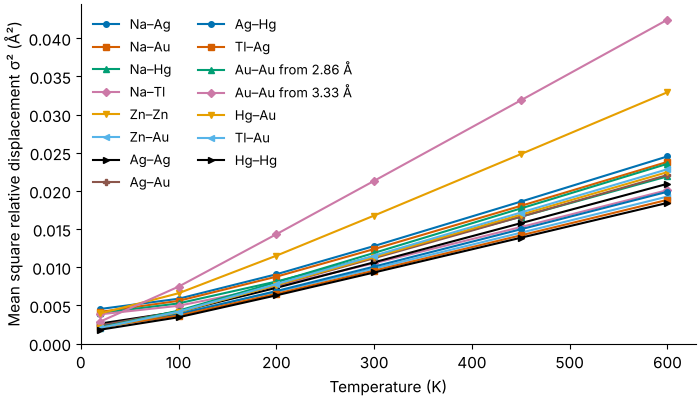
The mean σ² of each kind of near contact in S1779. A stiff bond has a small value that rises slowly.

#### Pair distribution

Every pair within 13.5 Å adds a Gaussian of variance σ² at its distance. With ρᵢⱼ(r) the pairs of two elements per Å and per atom, each counted from both of its atoms, ρ the atoms per Å³ and w an element's weight, G(r) = Σ wᵢ·wⱼ·ρᵢⱼ(r)/(⟨w⟩²·r) − 4πr·ρ. Here ρ = 1/16.644. For X-rays w is taken as the atomic number, and for neutrons it is the natural element's scattering length in pymatgen's table. At 300 K, in 1/Å²:

| r (Å) | X-rays | neutrons |
| --- | --- | --- |
| 1.20 | −0.91 | −0.91 |
| 1.30 | −0.98 | −0.98 |
| 1.40 | −1.06 | −1.06 |
| 1.50 | −1.13 | −1.13 |
| 1.60 | −1.21 | −1.21 |
| 1.70 | −1.28 | −1.28 |
| 1.80 | −1.36 | −1.36 |
| 1.90 | −1.43 | −1.43 |
| 2.00 | −1.51 | −1.51 |
| 2.10 | −1.59 | −1.59 |
| 2.20 | −1.66 | −1.66 |
| 2.30 | −1.74 | −1.73 |
| 2.40 | −1.77 | −1.76 |
| 2.50 | −1.44 | −1.25 |
| 2.60 | 0.02 | 0.79 |
| 2.70 | 2.13 | 3.23 |
| 2.80 | 5.55 | 5.85 |
| 2.90 | 9.70 | 9.13 |
| 3.00 | 7.54 | 6.95 |
| 3.10 | 1.60 | 1.36 |
| 3.20 | −1.47 | −1.55 |
| 3.30 | −2.06 | −2.15 |
| 3.40 | −2.08 | −2.21 |
| 3.50 | −2.19 | −2.27 |
| 3.60 | −2.34 | −2.31 |
| 3.70 | −2.43 | −2.28 |
| 3.80 | −2.42 | −2.24 |
| 3.90 | −2.07 | −1.99 |
| 4.00 | −0.91 | −1.05 |
| 4.10 | 0.52 | 0.17 |
| 4.20 | 0.57 | 0.19 |
| 4.30 | −0.68 | −0.99 |
| 4.40 | −1.45 | −1.81 |
| 4.50 | −1.51 | −1.90 |
| 4.60 | −1.70 | −1.77 |
| 4.70 | −1.67 | −1.12 |
| 4.80 | −0.37 | 0.66 |
| 4.90 | 2.82 | 3.82 |
| 5.00 | 6.43 | 6.84 |
| 5.10 | 6.62 | 6.38 |
| 5.20 | 2.93 | 2.47 |
| 5.30 | −0.48 | −0.93 |
| 5.40 | −1.86 | −2.17 |
| 5.50 | −2.32 | −2.22 |
| 5.60 | −2.04 | −1.64 |
| 5.70 | −0.56 | −0.43 |
| 5.80 | 1.42 | 1.03 |
| 5.90 | 1.68 | 1.15 |
| 6.00 | −0.31 | −0.48 |
| 6.10 | −2.42 | −2.14 |
| 6.20 | −3.27 | −2.81 |
| 6.30 | −2.71 | −2.37 |
| 6.40 | −0.50 | −0.42 |
| 6.50 | 2.30 | 2.08 |
| 6.60 | 2.94 | 2.51 |
| 6.70 | 0.76 | 0.33 |
| 6.80 | −1.75 | −1.99 |
| 6.90 | −2.81 | −2.77 |
| 7.00 | −2.22 | −2.11 |
| 7.10 | −0.58 | −0.77 |
| 7.20 | 0.52 | 0.07 |
| 7.30 | 0.41 | 0.20 |
| 7.40 | 0.25 | 0.65 |
| 7.50 | 0.95 | 1.86 |
| 7.60 | 3.00 | 3.83 |
| 7.70 | 5.36 | 5.55 |
| 7.80 | 4.90 | 4.56 |
| 7.90 | 1.37 | 0.98 |
| 8.00 | −1.75 | −2.02 |

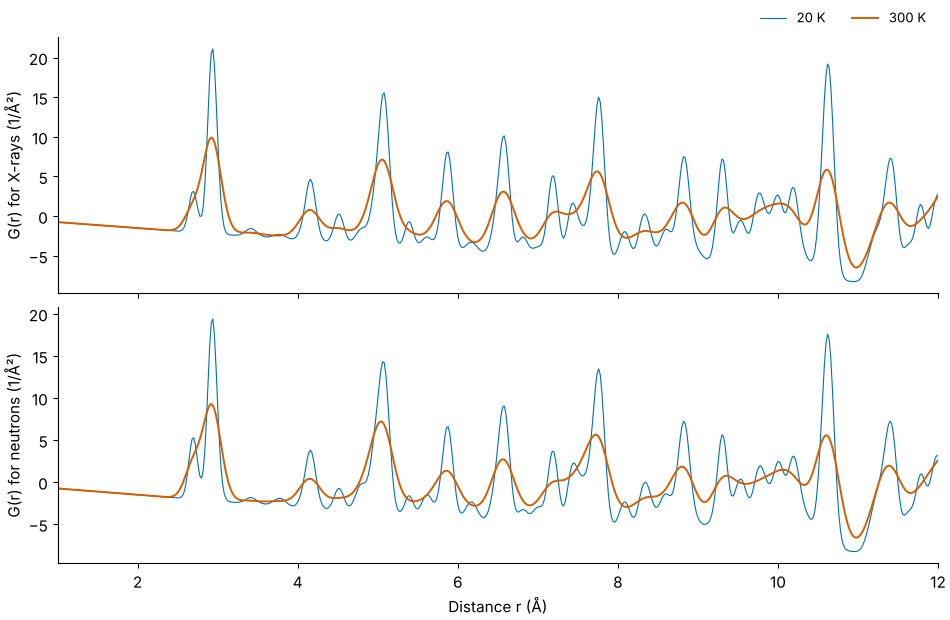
The reduced pair distribution function of S1779 at 20 and 300 K, weighted for X-rays and for neutrons. The peaks' widths come from harmonic vibration alone, with no instrument's blur.

#### Kinetic energies and isotopes

An atom's kinetic energy K is half of its share of every mode's energy, and its mean force constant is its mass times its mean square angular frequency. K exceeds the classical 3kT/2 by an amount that, when hot, goes as the force constant over the mass, so among one element's sites the stiffest draws the heavy isotopes most. Modes too soft to count elsewhere are given their classical energy here. For a nominal isotope one unit heavier than the element's mean mass m, whether or not it has one, ln β = (K/kT − 3/2)/(m + 1), to first order in the mass. For the first site below at 300 K that is (42.847/25.852 − 1.5)/(22.99 + 1) = 6.56×10⁻³. Between two phases at equilibrium the difference of their 1000 ln β is the vibrational part of the fractionation, per thousand. In the heaviest elements the nucleus's size matters more.

| Element | Atoms | Nearest neighbour (Å) | K at 20 K (meV) | K at 300 K | K at 600 K | Force constant (N/m) | 1000 ln β at 300 K | At 600 K |
| --- | --- | --- | --- | --- | --- | --- | --- | --- |
| Na | 1 | 2.872 | 21.735 | 42.847 | 79.624 | 76 | 6.56 | 1.67 |
| Na | 1 | 2.886 | 21.761 | 42.847 | 79.624 | 76 | 6.56 | 1.67 |
| Na | 1 | 2.877 | 21.324 | 42.699 | 79.548 | 73 | 6.32 | 1.61 |
| Na | 1 | 2.905 | 21.244 | 42.662 | 79.529 | 72 | 6.26 | 1.59 |
| Zn | 1 | 2.682 | 13.697 | 40.480 | 78.413 | 89 | 0.99 | 0.25 |
| Zn | 1 | 2.668 | 13.807 | 40.507 | 78.427 | 91 | 1.01 | 0.25 |
| Zn | 1 | 2.668 | 13.591 | 40.454 | 78.401 | 88 | 0.98 | 0.25 |
| Zn | 1 | 2.678 | 13.461 | 40.420 | 78.383 | 86 | 0.96 | 0.24 |
| Zn | 1 | 2.664 | 13.602 | 40.459 | 78.403 | 88 | 0.98 | 0.25 |
| Zn | 1 | 2.668 | 13.721 | 40.490 | 78.419 | 90 | 1.00 | 0.25 |
| Zn | 1 | 2.674 | 13.782 | 40.503 | 78.425 | 90 | 1.01 | 0.25 |
| Zn | 1 | 2.667 | 13.902 | 40.533 | 78.441 | 92 | 1.02 | 0.26 |
| Zn | 1 | 2.674 | 13.778 | 40.503 | 78.425 | 90 | 1.01 | 0.25 |
| Zn | 1 | 2.680 | 13.686 | 40.477 | 78.412 | 89 | 0.99 | 0.25 |
| Zn | 1 | 2.675 | 13.910 | 40.536 | 78.442 | 92 | 1.02 | 0.26 |
| Zn | 1 | 2.662 | 13.813 | 40.512 | 78.430 | 91 | 1.01 | 0.25 |
| Ag | 1 | 2.882 | 10.397 | 39.772 | 78.055 | 86 | 0.35 | 0.09 |
| Ag | 1 | 2.871 | 10.607 | 39.812 | 78.076 | 89 | 0.37 | 0.09 |
| Ag | 1 | 2.872 | 10.246 | 39.749 | 78.044 | 84 | 0.34 | 0.09 |
| Au | 1 | 2.674 | 7.783 | 39.376 | 77.856 | 94 | 0.12 | 0.03 |
| Au | 1 | 2.687 | 7.838 | 39.384 | 77.860 | 95 | 0.12 | 0.03 |
| Au | 1 | 2.673 | 7.594 | 39.347 | 77.842 | 89 | 0.11 | 0.03 |
| Au | 1 | 2.885 | 7.762 | 39.346 | 77.841 | 89 | 0.11 | 0.03 |
| Au | 1 | 2.674 | 7.798 | 39.376 | 77.856 | 94 | 0.12 | 0.03 |
| Au | 1 | 2.900 | 7.342 | 39.285 | 77.810 | 79 | 0.10 | 0.02 |
| Au | 1 | 2.682 | 7.799 | 39.379 | 77.858 | 94 | 0.12 | 0.03 |
| Au | 1 | 2.697 | 7.750 | 39.367 | 77.852 | 92 | 0.12 | 0.03 |
| Au | 1 | 2.662 | 7.490 | 39.335 | 77.836 | 88 | 0.11 | 0.03 |
| Au | 1 | 2.864 | 7.475 | 39.303 | 77.820 | 82 | 0.10 | 0.03 |
| Au | 1 | 2.685 | 7.670 | 39.358 | 77.847 | 91 | 0.11 | 0.03 |
| Au | 1 | 2.888 | 7.012 | 39.238 | 77.787 | 72 | 0.09 | 0.02 |
| Au | 1 | 2.681 | 7.835 | 39.386 | 77.861 | 95 | 0.12 | 0.03 |
| Au | 1 | 2.685 | 7.791 | 39.376 | 77.856 | 94 | 0.12 | 0.03 |
| Au | 1 | 2.678 | 7.771 | 39.375 | 77.856 | 94 | 0.12 | 0.03 |
| Au | 1 | 2.872 | 7.726 | 39.340 | 77.838 | 88 | 0.11 | 0.03 |
| Au | 1 | 2.668 | 7.665 | 39.357 | 77.847 | 91 | 0.11 | 0.03 |
| Au | 1 | 2.872 | 7.354 | 39.286 | 77.811 | 80 | 0.10 | 0.02 |
| Au | 1 | 2.668 | 7.643 | 39.357 | 77.847 | 91 | 0.11 | 0.03 |
| Au | 1 | 2.664 | 7.517 | 39.342 | 77.839 | 89 | 0.11 | 0.03 |
| Au | 1 | 2.683 | 7.326 | 39.309 | 77.823 | 83 | 0.10 | 0.03 |
| Au | 1 | 2.888 | 7.570 | 39.315 | 77.825 | 84 | 0.10 | 0.03 |
| Au | 1 | 2.697 | 7.473 | 39.329 | 77.833 | 86 | 0.11 | 0.03 |
| Au | 1 | 2.871 | 7.321 | 39.283 | 77.809 | 79 | 0.10 | 0.02 |
| Au | 1 | 2.680 | 7.501 | 39.337 | 77.837 | 88 | 0.11 | 0.03 |
| Au | 1 | 2.681 | 7.574 | 39.346 | 77.841 | 89 | 0.11 | 0.03 |
| Au | 1 | 2.677 | 7.327 | 39.310 | 77.823 | 84 | 0.10 | 0.03 |
| Au | 1 | 2.872 | 7.482 | 39.304 | 77.820 | 83 | 0.10 | 0.03 |
| Au | 1 | 2.683 | 7.170 | 39.287 | 77.812 | 80 | 0.10 | 0.02 |
| Au | 1 | 2.879 | 7.255 | 39.273 | 77.804 | 78 | 0.10 | 0.02 |
| Au | 1 | 2.667 | 7.787 | 39.380 | 77.858 | 95 | 0.12 | 0.03 |
| Au | 1 | 2.683 | 7.738 | 39.368 | 77.852 | 93 | 0.12 | 0.03 |
| Au | 1 | 2.695 | 7.555 | 39.339 | 77.838 | 88 | 0.11 | 0.03 |
| Au | 1 | 2.879 | 7.700 | 39.336 | 77.836 | 88 | 0.11 | 0.03 |
| Au | 1 | 2.675 | 7.452 | 39.329 | 77.833 | 87 | 0.11 | 0.03 |
| Au | 1 | 2.880 | 7.598 | 39.320 | 77.828 | 85 | 0.11 | 0.03 |
| Hg | 1 | 2.906 | 7.709 | 39.345 | 77.841 | 91 | 0.11 | 0.03 |
| Hg | 1 | 2.888 | 7.750 | 39.352 | 77.844 | 92 | 0.11 | 0.03 |
| Hg | 1 | 2.884 | 7.743 | 39.350 | 77.843 | 91 | 0.11 | 0.03 |
| Tl | 1 | 2.912 | 7.596 | 39.335 | 77.836 | 91 | 0.10 | 0.03 |
| Tl | 1 | 2.899 | 7.700 | 39.347 | 77.842 | 93 | 0.11 | 0.03 |

### Limits

As a test, six supercells were drawn from the harmonic phonons' own distribution of displacements, with zero-point motion. This is the rms force that the harmonic constants miss in them, as a share of the whole, at the first of 100, 300 and 600 K where it passes 40%. The test's supercell is smaller than the phonons', and has harmonic constants of its own. A large share need not shift an element's mean frequency much.

| T (K) | All atoms of S1779 | Na | Zn | Ag | Au | Hg | Tl |
| --- | --- | --- | --- | --- | --- | --- | --- |
| 600 | 44% | 30% | 41% | 40% | 46% | 40% | 36% |

The motion is harmonic, so the peaks are symmetric. These values have no error bar of their own. In S1779 44% of the rms force at 600 K isn't harmonic, so its values at that temperature and above are rough. No separate long-range electric term is added to the phonons, so the splitting of longitudinal from transverse optical modes is missing at Γ and rough near it. Neutrons are strongly absorbed by natural Hg, and that absorption is left out.

## Optical properties of Na4Tl2Zn12Ag3Hg3Au36 in polymorph S1779

It is one ordered structure, in space group P1.

#### Set-up

The cell has 60 atoms, and these vectors in Å, which fix the axes x, y and z and all fractional coordinates: a₁ = (9.3201, -0.0084, -0.0075); a₂ = (2.6706, 10.4416, -0.0182); a₃ = (3.4731, 3.9757, 10.4880). The ground state is that of r²SCAN+rVV10 in VASP, at 600 eV on a 4×4×3 mesh, with 1003 valence electrons.

```
       N       E                     dE             d eps       ncg     rms          rms(c)
DAV:   1    -0.221152839042E+04   -0.22115E+04   -0.22948E+01 48568   0.235E+01    0.202E+01
DAV:   2    -0.221086691953E+04    0.66147E+00   -0.31117E+00 51088   0.186E+01    0.156E+01
DAV:   3    -0.221087847563E+04   -0.11556E-01   -0.87619E-01 52656   0.900E+00    0.706E+00
DAV:   4    -0.221087467402E+04    0.38016E-02   -0.17106E-01 46544   0.610E+00    0.137E+00
DAV:   5    -0.221087394231E+04    0.73171E-03   -0.43231E-02 45648   0.297E+00    0.480E-01
DAV:   6    -0.221087489210E+04   -0.94979E-03   -0.17982E-02 51816   0.138E+00    0.279E-01
DAV:   7    -0.221087552899E+04   -0.63690E-03   -0.67655E-03 41728   0.106E+00    0.126E-01
DAV:   8    -0.221087545116E+04    0.77837E-04   -0.26646E-03 38632   0.721E-01    0.594E-02
DAV:   9    -0.221087557927E+04   -0.12811E-03   -0.13383E-03 29208   0.155E-01    0.800E-02
DAV:  10    -0.221087559141E+04   -0.12148E-04   -0.37967E-05 20728   0.460E-02
   1 F= -.22108756E+04 E0= -.22108335E+04  d E =-.841310E-01
```

Its density was then held while many empty bands were found on other meshes. ε₂ is the sum of the squared dipoles of all the vertical transitions at each energy, broadened by Gaussians of 0.2 eV, and ε₁ follows from it by the Kramers–Kronig relation. This treats electrons and holes as independent, so it has no excitons, no local fields and no transitions that need a phonon. These are the optical run's main settings.

```
ENCUT = 600
NBANDS = 788
ISMEAR = 0
SIGMA = 0.2
METAGGA = R2SCAN
LUSE_VDW = True
BPARAM = 11.95
CPARAM = 0.0093
ICHARG = 11
LOPTICS = True
OMEGAMAX = 120
NEDOS = 12001
CSHIFT = 0.01
```

#### Convergence

Bands cross the Fermi level, so there is no gap, and the free electrons screen light with a plasma energy ωp, which their velocities at the Fermi level set. The run has no spin. Magnetic order or a larger cell, which it doesn't allow, could open a gap. A run is complete up to its top band's lowest level, measured from the Fermi level, and VASP rounds the number of bands up to suit its processors.

On the 2×2×2 mesh VASP gives this tensor of ωp², in eV²:

```
 plasma frequency squared (from intraband transitions)
       0.000      -0.000       0.000
      -0.000       0.000       0.000
       0.000       0.000       0.000
```

On the 3×2×2 mesh VASP gives this tensor of ωp², in eV²:

```
 plasma frequency squared (from intraband transitions)
      20.637      -0.612      -4.356
      -0.612      11.332      -2.029
      -4.356      -2.029      10.631
```

On the 3×3×2 mesh VASP gives this tensor of ωp², in eV²:

```
 plasma frequency squared (from intraband transitions)
      19.385      -0.887       0.911
      -0.887      14.514       2.649
       0.911       2.649      25.672
```

| Mesh | Distinct points | Bands | Complete to (eV) | ωp² along x (eV²) | Along y | Along z |
| --- | --- | --- | --- | --- | --- | --- |
| 2×2×2 | 8 | 800 | 22.89 | 0.00 | 0.00 | 0.00 |
| 3×2×2 | 8 | 800 | 22.89 | 20.64 | 11.33 | 10.63 |
| 3×3×2 | 10 | 800 | 22.89 | 19.39 | 14.51 | 25.67 |

A metal's sums are rough, so the meshes are averaged. Symmetry cancels the velocity at every point of the 2×2×2 mesh, so its ωp² is left out of the mean, and it takes the others'. The free electrons add −ωp² / (ω (ω + iγ)) to the tensor, with an assumed damping γ of 0.1 eV. VASP's mean ωp² is 17.029 eV², whose root is 4.13 eV. That is rough, and its filling is smeared by 0.2 eV. The calculation of the carriers, which interpolates the bands to a far denser mesh, gave principal plasma energies of 2.169, 2.518 and 3.021 eV. Those are used from here on, along their own axes: 2.169 eV along (0.04, 0.89, -0.46), 2.518 eV along (-0.18, 0.46, 0.87) and 3.021 eV along (0.98, 0.05, 0.18).

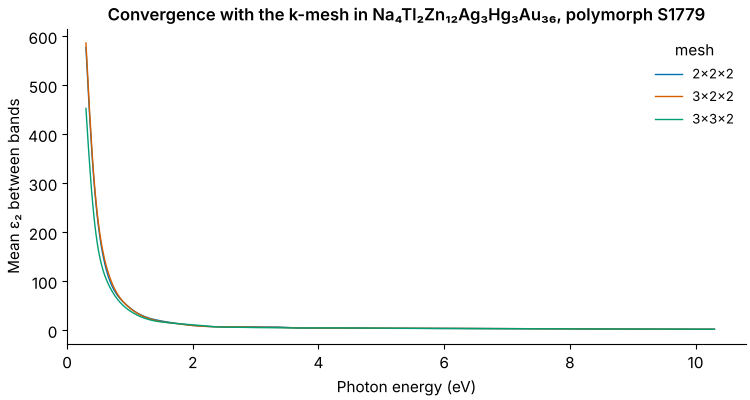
The mean ε₂ of transitions between bands on each k-mesh, as calculated, with no shift and no further smoothing.

#### The spectrum

 These are rows of VASP's imaginary part, every 0.1 eV and then every 0.5, on the 3×3×2 mesh, which has only the transitions between bands.

```
  frequency dependent IMAGINARY DIELECTRIC FUNCTION (independent particle, no local field effects) density-density
     E(ev)      X         Y         Z
    0.100000  561.851692  409.572734  483.406495
    0.200000  706.557070  508.015051  614.361091
    0.300000  518.857965  375.688734  464.925133
    0.400000  298.418649  232.361807  277.047135
    0.500000  171.806056  156.204499  159.643607
    0.600000  112.723759  119.886907  103.216579
    0.700000   80.709761   93.864998   75.477903
    0.800000   59.716293   72.741157   58.836961
    0.900000   44.853563   58.246978   46.597863
    1.000000   34.297973   48.529359   36.431169
    1.100000   27.116501   40.577034   28.578315
    1.200000   22.277855   33.555135   23.236171
    1.300000   19.008083   27.753052   19.591490
    1.400000   17.121576   23.229249   17.018076
    1.500000   16.395421   19.913125   15.108828
    1.600000   16.243470   17.600287   13.312870
    1.700000   16.051010   15.898337   11.500321
    1.800000   15.509299   14.485160   10.048788
    1.900000   14.630220   13.227309    9.214275
    2.000000   13.415245   11.982989    8.799038
    2.100000   11.778715   10.640842    8.383711
    2.200000    9.835617    9.371516    7.736770
    2.300000    7.956958    8.431765    7.021573
    2.400000    6.564615    7.814537    6.582130
    2.500000    5.836120    7.370867    6.583964
    2.600000    5.534280    7.019379    6.916106
    2.700000    5.305649    6.688554    7.268745
    2.800000    5.038548    6.363020    7.271668
    2.900000    4.797686    6.161595    6.772983
    3.000000    4.702705    6.160774    6.121183
    3.100000    4.829118    6.242957    5.802183
    3.200000    5.026737    6.255705    5.784721
    3.300000    5.040668    6.155928    5.679183
    3.400000    4.882969    5.955313    5.332908
    3.500000    4.764195    5.705445    4.910691
    3.600000    4.751513    5.481499    4.592486
    3.700000    4.811916    5.325618    4.454689
    3.800000    4.930457    5.226461    4.495169
    3.900000    5.052386    5.158493    4.641153
    4.000000    5.130945    5.127506    4.794673
    4.100000    5.177967    5.120101    4.890667
    4.200000    5.178196    5.068201    4.914519
    4.300000    5.109532    4.950088    4.889802
    4.400000    5.034452    4.831797    4.867087
    4.500000    5.008650    4.747435    4.877297
    4.600000    5.005504    4.649190    4.888267
    4.700000    4.994626    4.503512    4.861882
    4.800000    4.963240    4.342136    4.807275
    4.900000    4.918907    4.206800    4.744952
    5.000000    4.892608    4.112023    4.681345
    5.100000    4.855476    4.061409    4.618120
    5.200000    4.730300    4.048623    4.535842
    5.300000    4.511483    4.060658    4.405215
    5.400000    4.277369    4.092936    4.224683
    5.500000    4.098024    4.131959    4.033514
    5.600000    3.977859    4.140447    3.904716
    5.700000    3.878931    4.090158    3.877133
    5.800000    3.775887    4.001399    3.912333
    5.900000    3.679063    3.909413    3.956208
    6.000000    3.612971    3.819414    3.989181
    6.100000    3.587837    3.744940    4.022298
    6.200000    3.587847    3.720652    4.057353
    6.300000    3.591860    3.728719    4.055477
    6.400000    3.599518    3.697811    3.985962
    6.500000    3.606670    3.606402    3.869815
    6.600000    3.588106    3.500020    3.737352
    6.700000    3.531259    3.417323    3.597289
    6.800000    3.462326    3.360032    3.465442
    6.900000    3.426068    3.318061    3.378723
    7.000000    3.438543    3.296732    3.358058
    7.100000    3.473763    3.304677    3.371172
    7.200000    3.501880    3.327866    3.358371
    7.300000    3.502192    3.339310    3.293910
    7.400000    3.455193    3.316606    3.204624
    7.500000    3.370849    3.249182    3.135624
    7.600000    3.283718    3.150594    3.098367
    7.700000    3.211574    3.048791    3.065137
    7.800000    3.153983    2.961969    3.019467
    7.900000    3.101611    2.893926    2.977385
    8.000000    3.036820    2.843683    2.958961
    8.100000    2.954445    2.814897    2.967700
    8.200000    2.870087    2.809879    2.996202
    8.300000    2.796951    2.815317    3.028407
    8.400000    2.737799    2.813244    3.036456
    8.500000    2.691284    2.801193    2.993919
    8.600000    2.648236    2.785611    2.902778
    8.700000    2.600570    2.760345    2.794881
    8.800000    2.555626    2.707552    2.702784
    8.900000    2.521401    2.626449    2.637919
    9.000000    2.491255    2.541880    2.592523
    9.100000    2.460558    2.474977    2.556845
    9.200000    2.436097    2.426079    2.525361
    9.300000    2.425510    2.390555    2.494962
    9.400000    2.429573    2.370903    2.463239
    9.500000    2.438500    2.368602    2.425858
    9.600000    2.444031    2.377397    2.388012
    9.700000    2.447098    2.383514    2.361168
    9.800000    2.441855    2.378354    2.343060
    9.900000    2.413501    2.373083    2.323109
   10.000000    2.359536    2.375367    2.293723
   10.100000    2.295515    2.370215    2.251147
   10.200000    2.236642    2.353028    2.204750
   10.300000    2.190577    2.341847    2.174292
   10.500000    2.148791    2.317724    2.151515
   11.000000    2.056769    2.076115    2.018973
   11.500000    1.904682    1.975347    1.966937
   12.000000    1.852452    1.881202    2.007372
   12.500000    1.981402    1.920601    1.937401
   13.000000    1.947088    1.892112    1.909520
   13.500000    1.882427    1.862424    1.843735
   14.000000    1.906494    1.828430    1.825634
   14.500000    1.917847    1.694757    1.832988
   15.000000    1.793954    1.673306    1.786019
   15.500000    1.725981    1.728567    1.745088
   16.000000    1.619837    1.682733    1.686856
   16.500000    1.649980    1.602266    1.594790
   17.000000    1.678449    1.554967    1.560726
   17.500000    1.600648    1.470578    1.544694
   18.000000    1.519325    1.576925    1.559327
   18.500000    1.506729    1.526521    1.501204
   19.000000    1.478880    1.567771    1.483649
   19.500000    1.570311    1.579995    1.508700
   20.000000    1.533880    1.640926    1.544374
   20.500000    1.498344    1.653429    1.560825
   21.000000    1.517467    1.644011    1.555629
   21.500000    1.450286    1.492975    1.446188
   22.000000    1.352800    1.372190    1.340477
   22.500000    1.314689    1.259278    1.310840
```

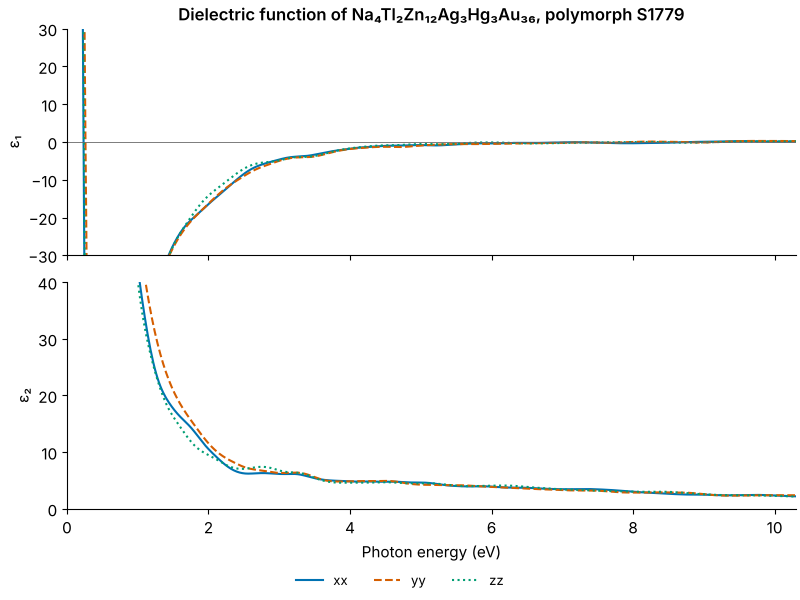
The real (top) and imaginary (bottom) diagonal parts of the dielectric tensor from independent transitions in r²SCAN+rVV10, with the free electrons' term. It is drawn from 0.1 eV, with the scales cut.

The table gives the tensor that results, in the axes above, each value as a mean over 0.02 eV. The complex index is n + ik = √ε, the absorption coefficient is α = 4πk/λ, and the reflectance face on is |(√ε − 1)/(√ε + 1)|². In the table n, k and α are those of the mean of the tensor's diagonal, and R is the mean over its three principal polarisations.

| Energy (eV) | ε₁ xx | ε₁ yy | ε₁ zz | ε₂ xx | ε₂ yy | ε₂ zz | n | k | α (1/µm) | R (%) |
| --- | --- | --- | --- | --- | --- | --- | --- | --- | --- | --- |
| 0.2 | 110.49 | 167.74 | 148.10 | 828.66 | 680.09 | 830.00 | 21.616 | 18.032 | 36.55 | 89.6 |
| 0.3 | -153.31 | -68.25 | -140.57 | 597.30 | 501.63 | 585.69 | 15.061 | 18.642 | 56.68 | 90.0 |
| 0.4 | -223.76 | -134.89 | -206.26 | 351.12 | 316.49 | 342.87 | 9.939 | 16.944 | 68.69 | 90.2 |
| 0.5 | -191.02 | -125.71 | -176.54 | 200.27 | 204.85 | 201.46 | 6.935 | 14.578 | 73.88 | 89.9 |
| 0.6 | -146.13 | -107.40 | -138.19 | 125.71 | 143.84 | 130.96 | 5.299 | 12.596 | 76.60 | 89.3 |
| 0.7 | -112.05 | -91.55 | -109.81 | 87.28 | 105.00 | 92.62 | 4.285 | 11.083 | 78.63 | 88.6 |
| 0.8 | -88.12 | -76.97 | -89.57 | 65.97 | 79.08 | 68.82 | 3.603 | 9.893 | 80.22 | 87.9 |
| 0.9 | -72.38 | -64.96 | -74.58 | 52.80 | 62.11 | 52.36 | 3.111 | 8.962 | 81.75 | 87.2 |
| 1.0 | -61.71 | -55.85 | -62.36 | 42.57 | 50.08 | 40.28 | 2.701 | 8.202 | 83.13 | 86.7 |
| 1.1 | -53.00 | -48.46 | -52.03 | 33.82 | 40.82 | 31.94 | 2.358 | 7.532 | 83.97 | 86.2 |
| 1.2 | -44.93 | -42.11 | -43.92 | 26.92 | 33.67 | 26.27 | 2.089 | 6.929 | 84.28 | 85.5 |
| 1.3 | -37.62 | -36.63 | -37.52 | 22.30 | 28.20 | 21.90 | 1.889 | 6.389 | 84.19 | 84.7 |
| 1.4 | -31.74 | -31.94 | -32.06 | 19.56 | 24.06 | 18.58 | 1.753 | 5.915 | 83.93 | 83.6 |
| 1.5 | -27.39 | -27.99 | -27.61 | 17.70 | 20.93 | 16.29 | 1.660 | 5.515 | 83.85 | 82.4 |
| 1.6 | -24.08 | -24.75 | -24.20 | 16.25 | 18.51 | 14.44 | 1.582 | 5.181 | 84.03 | 81.2 |
| 1.7 | -21.66 | -22.13 | -21.30 | 15.02 | 16.54 | 12.68 | 1.506 | 4.896 | 84.35 | 80.2 |
| 1.8 | -19.89 | -20.02 | -18.59 | 13.61 | 14.79 | 11.20 | 1.423 | 4.639 | 84.64 | 79.3 |
| 1.9 | -18.21 | -18.15 | -16.17 | 12.00 | 13.09 | 10.18 | 1.338 | 4.393 | 84.60 | 78.4 |
| 2.0 | -16.46 | -16.33 | -14.21 | 10.54 | 11.55 | 9.47 | 1.266 | 4.155 | 84.23 | 77.4 |
| 2.1 | -14.82 | -14.56 | -12.65 | 9.29 | 10.28 | 8.79 | 1.202 | 3.931 | 83.67 | 76.3 |
| 2.2 | -13.23 | -12.92 | -11.21 | 8.14 | 9.30 | 8.06 | 1.146 | 3.710 | 82.72 | 75.0 |
| 2.3 | -11.58 | -11.47 | -9.74 | 7.19 | 8.56 | 7.44 | 1.109 | 3.487 | 81.30 | 73.3 |
| 2.4 | -9.95 | -10.22 | -8.33 | 6.55 | 7.93 | 7.10 | 1.099 | 3.272 | 79.60 | 70.9 |
| 2.5 | -8.46 | -9.03 | -7.10 | 6.24 | 7.38 | 7.05 | 1.120 | 3.075 | 77.91 | 67.8 |
| 2.6 | -7.24 | -7.92 | -6.19 | 6.20 | 7.03 | 7.20 | 1.169 | 2.912 | 76.75 | 64.5 |
| 2.7 | -6.34 | -7.01 | -5.65 | 6.27 | 6.83 | 7.36 | 1.220 | 2.797 | 76.53 | 61.8 |
| 2.8 | -5.70 | -6.29 | -5.39 | 6.29 | 6.64 | 7.37 | 1.248 | 2.711 | 76.93 | 59.8 |
| 2.9 | -5.16 | -5.63 | -5.20 | 6.22 | 6.44 | 7.13 | 1.255 | 2.628 | 77.23 | 58.2 |
| 3.0 | -4.65 | -4.99 | -4.88 | 6.14 | 6.32 | 6.76 | 1.263 | 2.537 | 77.14 | 56.3 |
| 3.1 | -4.21 | -4.48 | -4.44 | 6.13 | 6.33 | 6.49 | 1.286 | 2.456 | 77.15 | 54.3 |
| 3.2 | -3.95 | -4.17 | -4.10 | 6.14 | 6.37 | 6.41 | 1.311 | 2.406 | 78.04 | 52.9 |
| 3.3 | -3.83 | -4.07 | -3.99 | 6.02 | 6.32 | 6.29 | 1.304 | 2.380 | 79.60 | 52.5 |
| 3.4 | -3.67 | -4.03 | -3.93 | 5.71 | 6.04 | 5.93 | 1.261 | 2.338 | 80.57 | 52.3 |
| 3.5 | -3.37 | -3.84 | -3.71 | 5.39 | 5.59 | 5.45 | 1.212 | 2.260 | 80.17 | 51.5 |
| 3.6 | -2.99 | -3.45 | -3.31 | 5.16 | 5.16 | 5.03 | 1.185 | 2.158 | 78.74 | 49.7 |
| 3.7 | -2.62 | -2.96 | -2.83 | 5.01 | 4.91 | 4.75 | 1.190 | 2.054 | 77.03 | 47.2 |
| 3.8 | -2.30 | -2.50 | -2.37 | 4.94 | 4.81 | 4.62 | 1.218 | 1.967 | 75.78 | 44.6 |
| 3.9 | -2.05 | -2.13 | -1.98 | 4.88 | 4.81 | 4.59 | 1.251 | 1.903 | 75.20 | 42.4 |
| 4.0 | -1.80 | -1.86 | -1.69 | 4.81 | 4.85 | 4.60 | 1.283 | 1.852 | 75.09 | 40.6 |
| 4.1 | -1.55 | -1.67 | -1.46 | 4.80 | 4.88 | 4.61 | 1.313 | 1.813 | 75.35 | 39.2 |
| 4.2 | -1.39 | -1.53 | -1.27 | 4.82 | 4.88 | 4.61 | 1.337 | 1.784 | 75.94 | 38.1 |
| 4.3 | -1.28 | -1.40 | -1.09 | 4.80 | 4.87 | 4.62 | 1.355 | 1.758 | 76.63 | 37.2 |
| 4.4 | -1.15 | -1.30 | -0.96 | 4.77 | 4.89 | 4.65 | 1.373 | 1.737 | 77.48 | 36.5 |
| 4.5 | -1.03 | -1.27 | -0.89 | 4.77 | 4.91 | 4.68 | 1.386 | 1.728 | 78.80 | 36.1 |
| 4.6 | -0.98 | -1.32 | -0.86 | 4.78 | 4.86 | 4.65 | 1.383 | 1.722 | 80.29 | 36.0 |
| 4.7 | -0.96 | -1.34 | -0.81 | 4.74 | 4.69 | 4.57 | 1.368 | 1.705 | 81.24 | 35.8 |
| 4.8 | -0.91 | -1.26 | -0.71 | 4.66 | 4.48 | 4.50 | 1.358 | 1.675 | 81.48 | 35.1 |
| 4.9 | -0.84 | -1.11 | -0.60 | 4.63 | 4.33 | 4.48 | 1.361 | 1.644 | 81.66 | 34.3 |
| 5.0 | -0.82 | -0.95 | -0.54 | 4.62 | 4.25 | 4.49 | 1.369 | 1.627 | 82.44 | 33.7 |
| 5.1 | -0.88 | -0.82 | -0.55 | 4.57 | 4.22 | 4.50 | 1.368 | 1.618 | 83.66 | 33.5 |
| 5.2 | -0.92 | -0.73 | -0.58 | 4.42 | 4.20 | 4.45 | 1.355 | 1.606 | 84.65 | 33.3 |
| 5.3 | -0.87 | -0.65 | -0.60 | 4.24 | 4.18 | 4.33 | 1.341 | 1.584 | 85.07 | 32.9 |
| 5.4 | -0.76 | -0.59 | -0.57 | 4.09 | 4.17 | 4.19 | 1.334 | 1.556 | 85.15 | 32.2 |
| 5.5 | -0.64 | -0.57 | -0.48 | 4.01 | 4.16 | 4.07 | 1.334 | 1.530 | 85.28 | 31.5 |
| 5.6 | -0.53 | -0.57 | -0.35 | 3.95 | 4.13 | 3.99 | 1.336 | 1.507 | 85.54 | 30.9 |
| 5.7 | -0.43 | -0.58 | -0.23 | 3.93 | 4.07 | 3.98 | 1.342 | 1.488 | 85.97 | 30.3 |
| 5.8 | -0.37 | -0.57 | -0.15 | 3.95 | 3.98 | 4.01 | 1.349 | 1.476 | 86.79 | 29.9 |
| 5.9 | -0.37 | -0.53 | -0.12 | 3.96 | 3.91 | 4.05 | 1.351 | 1.471 | 87.99 | 29.8 |
| 6.0 | -0.39 | -0.50 | -0.12 | 3.91 | 3.85 | 4.08 | 1.345 | 1.466 | 89.14 | 29.7 |
| 6.1 | -0.37 | -0.48 | -0.14 | 3.82 | 3.78 | 4.09 | 1.338 | 1.456 | 90.05 | 29.5 |
| 6.2 | -0.32 | -0.44 | -0.20 | 3.75 | 3.72 | 4.10 | 1.332 | 1.447 | 90.93 | 29.3 |
| 6.3 | -0.26 | -0.41 | -0.28 | 3.72 | 3.67 | 4.05 | 1.325 | 1.440 | 91.93 | 29.1 |
| 6.4 | -0.23 | -0.39 | -0.35 | 3.72 | 3.62 | 3.96 | 1.315 | 1.433 | 92.93 | 29.0 |
| 6.5 | -0.25 | -0.37 | -0.37 | 3.69 | 3.55 | 3.85 | 1.300 | 1.422 | 93.69 | 28.9 |
| 6.6 | -0.25 | -0.34 | -0.37 | 3.63 | 3.48 | 3.74 | 1.287 | 1.406 | 94.07 | 28.6 |
| 6.7 | -0.23 | -0.29 | -0.36 | 3.56 | 3.43 | 3.65 | 1.278 | 1.389 | 94.29 | 28.2 |
| 6.8 | -0.20 | -0.26 | -0.34 | 3.51 | 3.40 | 3.57 | 1.272 | 1.372 | 94.59 | 27.8 |
| 6.9 | -0.15 | -0.25 | -0.31 | 3.46 | 3.35 | 3.47 | 1.265 | 1.356 | 94.82 | 27.4 |
| 7.0 | -0.11 | -0.22 | -0.25 | 3.44 | 3.29 | 3.40 | 1.263 | 1.338 | 94.91 | 26.9 |
| 7.1 | -0.07 | -0.17 | -0.21 | 3.44 | 3.24 | 3.37 | 1.266 | 1.324 | 95.27 | 26.5 |
| 7.2 | -0.06 | -0.13 | -0.19 | 3.47 | 3.22 | 3.34 | 1.269 | 1.318 | 96.18 | 26.3 |
| 7.3 | -0.10 | -0.11 | -0.19 | 3.48 | 3.22 | 3.29 | 1.266 | 1.317 | 97.42 | 26.3 |
| 7.4 | -0.16 | -0.12 | -0.17 | 3.47 | 3.22 | 3.23 | 1.257 | 1.315 | 98.61 | 26.3 |
| 7.5 | -0.21 | -0.16 | -0.13 | 3.42 | 3.18 | 3.17 | 1.244 | 1.310 | 99.57 | 26.3 |
| 7.6 | -0.25 | -0.19 | -0.10 | 3.36 | 3.10 | 3.15 | 1.230 | 1.302 | 100.29 | 26.2 |
| 7.7 | -0.30 | -0.18 | -0.08 | 3.29 | 2.99 | 3.12 | 1.216 | 1.290 | 100.64 | 26.0 |
| 7.8 | -0.33 | -0.11 | -0.07 | 3.21 | 2.91 | 3.09 | 1.204 | 1.273 | 100.66 | 25.7 |
| 7.9 | -0.34 | -0.04 | -0.06 | 3.11 | 2.86 | 3.05 | 1.197 | 1.256 | 100.59 | 25.2 |
| 8.0 | -0.34 | 0.02 | -0.04 | 3.01 | 2.85 | 3.02 | 1.192 | 1.240 | 100.56 | 24.8 |
| 8.1 | -0.31 | 0.07 | -0.01 | 2.92 | 2.86 | 2.99 | 1.191 | 1.226 | 100.63 | 24.5 |
| 8.2 | -0.27 | 0.10 | 0.01 | 2.85 | 2.88 | 2.98 | 1.193 | 1.217 | 101.11 | 24.2 |
| 8.3 | -0.25 | 0.09 | 0.01 | 2.78 | 2.89 | 3.00 | 1.191 | 1.213 | 102.05 | 24.1 |
| 8.4 | -0.23 | 0.07 | -0.03 | 2.71 | 2.89 | 3.00 | 1.184 | 1.211 | 103.06 | 24.1 |
| 8.5 | -0.19 | 0.05 | -0.09 | 2.64 | 2.88 | 2.98 | 1.174 | 1.206 | 103.87 | 24.1 |
| 8.6 | -0.14 | 0.03 | -0.15 | 2.58 | 2.87 | 2.91 | 1.162 | 1.199 | 104.51 | 24.0 |
| 8.7 | -0.08 | -0.02 | -0.19 | 2.52 | 2.86 | 2.81 | 1.148 | 1.190 | 104.93 | 23.9 |
| 8.8 | -0.02 | -0.10 | -0.18 | 2.50 | 2.80 | 2.71 | 1.133 | 1.177 | 105.00 | 23.6 |
| 8.9 | 0.02 | -0.15 | -0.15 | 2.49 | 2.69 | 2.62 | 1.120 | 1.161 | 104.75 | 23.3 |
| 9.0 | 0.03 | -0.14 | -0.12 | 2.48 | 2.56 | 2.55 | 1.108 | 1.142 | 104.17 | 22.9 |
| 9.1 | 0.04 | -0.09 | -0.08 | 2.45 | 2.45 | 2.49 | 1.100 | 1.119 | 103.19 | 22.3 |
| 9.2 | 0.08 | -0.01 | -0.03 | 2.39 | 2.37 | 2.43 | 1.098 | 1.093 | 101.88 | 21.5 |
| 9.3 | 0.14 | 0.07 | 0.03 | 2.37 | 2.32 | 2.40 | 1.106 | 1.069 | 100.74 | 20.7 |
| 9.4 | 0.20 | 0.16 | 0.08 | 2.37 | 2.31 | 2.39 | 1.119 | 1.054 | 100.39 | 20.1 |
| 9.5 | 0.22 | 0.22 | 0.10 | 2.40 | 2.33 | 2.39 | 1.132 | 1.048 | 100.95 | 19.8 |
| 9.6 | 0.22 | 0.26 | 0.11 | 2.43 | 2.35 | 2.38 | 1.139 | 1.049 | 102.08 | 19.7 |
| 9.7 | 0.20 | 0.27 | 0.11 | 2.45 | 2.37 | 2.37 | 1.139 | 1.052 | 103.39 | 19.8 |
| 9.8 | 0.15 | 0.27 | 0.11 | 2.43 | 2.38 | 2.34 | 1.134 | 1.052 | 104.50 | 19.9 |
| 9.9 | 0.12 | 0.28 | 0.11 | 2.39 | 2.39 | 2.31 | 1.126 | 1.049 | 105.21 | 19.9 |
| 10.0 | 0.11 | 0.28 | 0.11 | 2.33 | 2.40 | 2.27 | 1.119 | 1.043 | 105.67 | 19.8 |
| 10.1 | 0.12 | 0.26 | 0.12 | 2.28 | 2.40 | 2.23 | 1.113 | 1.035 | 105.99 | 19.6 |
| 10.2 | 0.13 | 0.24 | 0.14 | 2.23 | 2.39 | 2.19 | 1.107 | 1.026 | 106.12 | 19.4 |
| 10.5 | 0.22 | 0.14 | 0.22 | 2.12 | 2.36 | 2.11 | 1.095 | 1.004 | 106.86 | 18.8 |
| 11.0 | 0.31 | 0.21 | 0.34 | 2.09 | 2.03 | 1.99 | 1.083 | 0.941 | 104.94 | 17.1 |
| 11.5 | 0.35 | 0.30 | 0.46 | 1.95 | 1.97 | 1.98 | 1.090 | 0.903 | 105.29 | 15.9 |
| 12.0 | 0.50 | 0.41 | 0.47 | 1.90 | 1.88 | 2.09 | 1.112 | 0.881 | 107.16 | 15.1 |
| 12.5 | 0.52 | 0.47 | 0.37 | 1.99 | 1.95 | 1.99 | 1.112 | 0.887 | 112.32 | 15.2 |
| 13.0 | 0.40 | 0.44 | 0.41 | 1.96 | 1.92 | 1.87 | 1.090 | 0.879 | 115.76 | 15.2 |
| 13.5 | 0.49 | 0.44 | 0.46 | 1.82 | 1.84 | 1.82 | 1.084 | 0.843 | 115.37 | 14.2 |
| 14.0 | 0.55 | 0.38 | 0.48 | 1.89 | 1.80 | 1.82 | 1.087 | 0.844 | 119.78 | 14.2 |
| 14.5 | 0.43 | 0.42 | 0.45 | 1.91 | 1.71 | 1.85 | 1.074 | 0.849 | 124.72 | 14.4 |
| 15.0 | 0.37 | 0.48 | 0.45 | 1.80 | 1.70 | 1.77 | 1.059 | 0.830 | 126.12 | 14.0 |
| 15.5 | 0.38 | 0.44 | 0.40 | 1.74 | 1.72 | 1.76 | 1.047 | 0.830 | 130.45 | 14.2 |
| 16.0 | 0.36 | 0.43 | 0.35 | 1.68 | 1.66 | 1.70 | 1.024 | 0.818 | 132.71 | 14.1 |
| 16.5 | 0.38 | 0.39 | 0.33 | 1.65 | 1.60 | 1.62 | 1.008 | 0.806 | 134.87 | 13.9 |
| 17.0 | 0.34 | 0.41 | 0.37 | 1.67 | 1.54 | 1.56 | 1.002 | 0.794 | 136.73 | 13.6 |
| 17.5 | 0.28 | 0.44 | 0.36 | 1.54 | 1.53 | 1.53 | 0.984 | 0.780 | 138.34 | 13.4 |
| 18.0 | 0.35 | 0.47 | 0.37 | 1.50 | 1.54 | 1.53 | 0.992 | 0.768 | 140.07 | 13.0 |
| 18.5 | 0.37 | 0.43 | 0.38 | 1.51 | 1.52 | 1.49 | 0.988 | 0.764 | 143.17 | 12.9 |
| 19.0 | 0.40 | 0.44 | 0.41 | 1.47 | 1.56 | 1.51 | 0.996 | 0.760 | 146.32 | 12.7 |
| 19.5 | 0.36 | 0.40 | 0.35 | 1.62 | 1.58 | 1.53 | 0.998 | 0.790 | 156.23 | 13.5 |
| 20.0 | 0.21 | 0.37 | 0.33 | 1.54 | 1.64 | 1.55 | 0.977 | 0.808 | 163.73 | 14.4 |
| 20.5 | 0.21 | 0.22 | 0.20 | 1.50 | 1.66 | 1.56 | 0.948 | 0.830 | 172.56 | 15.4 |
| 21.0 | 0.10 | 0.05 | 0.10 | 1.49 | 1.65 | 1.53 | 0.906 | 0.860 | 182.95 | 17.1 |
| 21.5 | 0.03 | -0.09 | 0.03 | 1.42 | 1.48 | 1.43 | 0.846 | 0.853 | 185.80 | 18.1 |
| 22.0 | 0.00 | -0.09 | 0.02 | 1.37 | 1.35 | 1.35 | 0.816 | 0.831 | 185.23 | 18.2 |
| 22.5 | -0.03 | -0.12 | -0.04 | 1.31 | 1.27 | 1.33 | 0.787 | 0.827 | 188.66 | 18.8 |

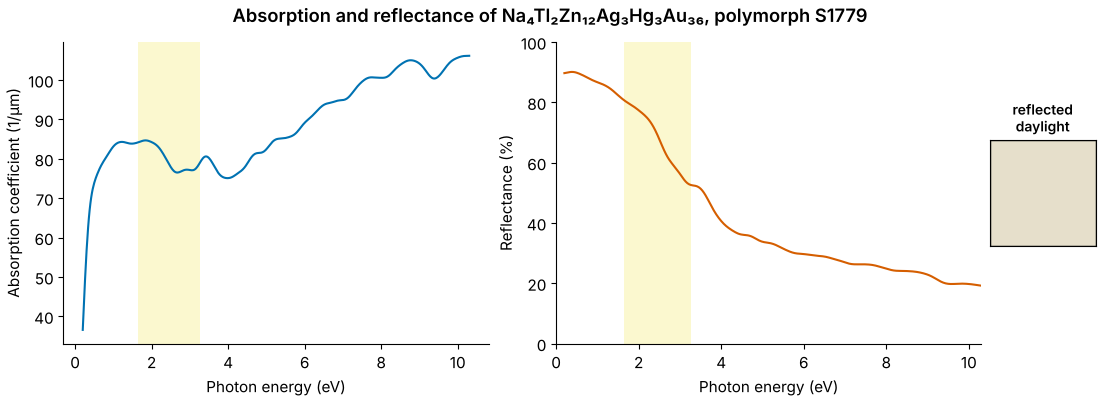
The absorption coefficient of the mean permittivity (left), and the reflectance face on as a mean over polarisations, smoothed by 0.05 eV (middle). Yellow marks the visible range. The square is the colour of reflected daylight.

Reflected daylight has the CIELAB coordinates L* 89, a* -1, b* 10, which is pale yellow.

#### Energy loss and films

A fast electron loses energy in proportion to −Im(1/ε), which peaks at a plasmon, where ε₁ passes through zero. A peak at which ε₁ stays far from zero comes from transitions between bands, and the main plasmon can lie above the range shown. Local fields, which are left out, move such peaks. The curve is highest near the end of its range, and isn't reliable there, since local fields can damp such a rise strongly and the calculated bands are running out.

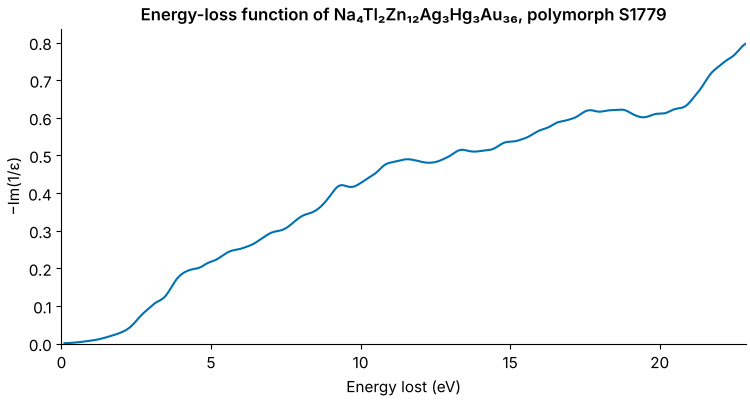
The loss function of the mean permittivity, as fast electrons would see it at small angles, smoothed by 0.1 eV.

A free-standing film of thickness d passes the share |(1 − r²) e^(iδ) / (1 − r² e^(2iδ))|² of the light, with r = (√ε − 1)/(√ε + 1) and δ = 2π √ε d/λ. The table gives it in %, for the mean permittivity.

| Wavelength (nm) | 5 nm | 20 nm | 50 nm |
| --- | --- | --- | --- |
| 193 | 58.0 | 15.7 | 1.1 |
| 248 | 60.1 | 18.1 | 1.7 |
| 355 | 62.6 | 18.6 | 1.9 |
| 405 | 62.3 | 18.5 | 2.0 |
| 486 | 63.5 | 17.9 | 1.8 |
| 589 | 57.7 | 12.6 | 1.0 |
| 656 | 53.7 | 10.5 | 0.8 |
| 1064 | 38.0 | 5.2 | 0.4 |
| 1550 | 26.6 | 3.1 | 0.2 |
| 2500 | 15.6 | 1.6 | 0.1 |

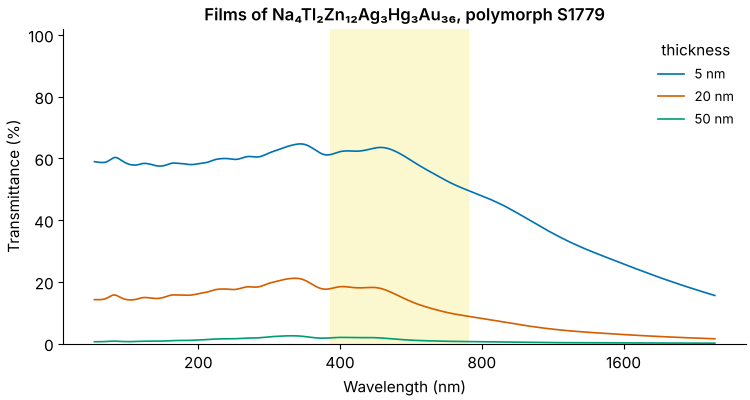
The transmittance of free-standing films of fine grains. Yellow marks the visible range.

#### Error bars

Each value was found again on each mesh alone. Its error bar is their standard deviation. The meshes are close to each other, and all have the same count along a₃, so that covers only part of the sampling's error, and not the smearing, the functional or the assumed damping. Every mesh has the carriers' plasma energies, whose own error is left out.

|  | Value | 2×2×2 | 3×2×2 | 3×3×2 | ± |
| --- | --- | --- | --- | --- | --- |
| Reflectance at 450 nm (%) | 60.6 | 60.5 | 62.6 | 58.9 | 1.9 |
| Reflectance at 589 nm (%) | 76.2 | 77.8 | 78.6 | 72.0 | 3.6 |
| Reflectance at 1550 nm (%) | 87.9 | 88.3 | 88.8 | 86.2 | 1.3 |

#### Limits

n, k, α, the loss function and the films use the plain mean of ε, which is rough wherever ε₁ has unlike signs along the axes.

## Fermi surface and conduction of Na4Tl2Zn12Ag3Hg3Au36 (S1779)

The bands are VASP's, in r²SCAN, with a Hubbard U where the polymorph has one.

The values are those of state S1779, which stands for the polymorph.

The cell, in Å, is the one relaxed in r²SCAN+rVV10, with 60 atoms. Tensors are in its Cartesian frame.

```
    9.3201    -0.0084    -0.0075
    2.6706    10.4416    -0.0182
    3.4731     3.9757    10.4880
```

The density was found in r²SCAN without spin polarisation or U, in VASP, with plane waves to 500 eV on a 4×4×3 mesh. The levels were then calculated on a 6×6×6 mesh, at 112 distinct points, and BoltzTraP2's Fourier series carried them to a 55×49×49 one. All that took 9766 s on 60 CPUs (AMD EPYC). These are the levels of the 8 bands that come nearest to the Fermi level, in eV from VASP's value of it, at the 112 points where one is nearest.

| k | Band 499 | Band 500 | Band 501 | Band 502 | Band 503 | Band 504 | Band 505 | Band 506 |
| --- | --- | --- | --- | --- | --- | --- | --- | --- |
| (0, 0.167, 0.5) | 0.001 | 0.164 | 0.197 | 0.268 | 0.377 | 0.440 | 0.558 | 0.599 |
| (−0.333, 0.167, 0.167) | −0.465 | −0.398 | −0.180 | −0.042 | −0.002 | 0.163 | 0.316 | 0.440 |
| (−0.333, 0.5, 0.333) | −0.476 | −0.418 | −0.119 | 0.002 | 0.217 | 0.386 | 0.443 | 0.548 |
| (−0.333, −0.167, 0.333) | −0.495 | −0.417 | −0.102 | 0.002 | 0.177 | 0.387 | 0.472 | 0.556 |
| (0, 0.333, 0.167) | −0.252 | −0.146 | −0.082 | 0.003 | 0.190 | 0.295 | 0.548 | 0.629 |
| (0.5, 0.5, 0.333) | −0.603 | −0.547 | −0.450 | −0.419 | −0.318 | −0.003 | 0.084 | 0.328 |
| (0.167, 0.5, 0.5) | −0.233 | −0.135 | −0.003 | 0.194 | 0.447 | 0.548 | 0.751 | 0.881 |
| (0.333, 0.333, 0.167) | −0.641 | −0.463 | −0.330 | −0.191 | −0.103 | −0.088 | −0.004 | 0.383 |
| (0.333, 0.333, 0.333) | −0.508 | −0.440 | −0.321 | −0.287 | 0.004 | 0.173 | 0.267 | 0.525 |
| (0.5, 0.167, 0.5) | −0.357 | −0.239 | −0.153 | −0.111 | 0.005 | 0.118 | 0.279 | 0.388 |
| (0, 0.333, 0) | −0.268 | −0.108 | 0.007 | 0.154 | 0.244 | 0.454 | 0.533 | 0.559 |
| (0.5, 0, 0.5) | −0.337 | −0.201 | −0.068 | 0.007 | 0.040 | 0.111 | 0.313 | 0.421 |
| (0.333, 0.5, 0.167) | −0.463 | −0.388 | −0.250 | −0.194 | −0.008 | 0.045 | 0.194 | 0.262 |
| (0.5, −0.333, 0.167) | −0.499 | −0.401 | −0.280 | −0.069 | −0.008 | 0.038 | 0.291 | 0.333 |
| (−0.167, −0.333, 0.167) | −0.513 | −0.408 | −0.181 | −0.008 | 0.264 | 0.364 | 0.638 | 0.908 |
| (0.167, −0.167, 0.167) | −0.192 | −0.132 | −0.021 | −0.008 | 0.104 | 0.284 | 0.360 | 0.439 |
| (−0.333, 0, 0.167) | −0.479 | −0.397 | −0.358 | −0.331 | −0.125 | −0.009 | 0.071 | 0.180 |
| (0.5, 0.333, 0.333) | −0.747 | −0.649 | −0.434 | −0.292 | 0.010 | 0.180 | 0.230 | 0.540 |
| (0.333, 0.333, 0) | −0.629 | −0.521 | −0.375 | −0.103 | −0.073 | −0.011 | 0.058 | 0.254 |
| (0.333, 0, 0.333) | −0.356 | −0.335 | −0.176 | 0.011 | 0.140 | 0.283 | 0.355 | 0.435 |
| (0.333, 0.5, 0.5) | −0.533 | −0.271 | −0.096 | 0.013 | 0.067 | 0.260 | 0.325 | 0.476 |
| (−0.333, 0.333, 0) | −0.672 | −0.575 | −0.367 | −0.327 | 0.014 | 0.142 | 0.224 | 0.381 |
| (−0.167, 0.333, 0.333) | −0.283 | −0.134 | −0.014 | 0.147 | 0.242 | 0.434 | 0.581 | 0.711 |
| (0.5, −0.167, 0.333) | −0.511 | −0.414 | −0.377 | −0.094 | 0.014 | 0.152 | 0.298 | 0.377 |
| (0.167, −0.333, 0.167) | −0.197 | −0.015 | 0.015 | 0.099 | 0.195 | 0.254 | 0.294 | 0.395 |
| (−0.167, −0.333, 0.333) | −0.357 | −0.015 | 0.172 | 0.242 | 0.438 | 0.589 | 0.625 | 0.730 |
| (0.167, 0.333, 0.5) | −0.077 | 0.015 | 0.126 | 0.248 | 0.278 | 0.536 | 0.682 | 0.756 |
| (0.5, −0.167, 0.167) | −0.550 | −0.530 | −0.340 | −0.148 | 0.017 | 0.079 | 0.167 | 0.250 |
| (−0.167, 0, 0.333) | −0.424 | −0.271 | −0.064 | −0.017 | 0.052 | 0.164 | 0.267 | 0.363 |
| (−0.167, −0.167, 0.333) | −0.424 | −0.231 | 0.017 | 0.113 | 0.210 | 0.314 | 0.451 | 0.651 |
| (0, 0.167, 0) | −0.258 | −0.151 | −0.018 | 0.029 | 0.168 | 0.208 | 0.336 | 0.419 |
| (0.167, 0.5, 0.167) | −0.288 | −0.233 | −0.098 | −0.018 | 0.108 | 0.240 | 0.423 | 0.577 |
| (−0.333, −0.167, 0.167) | −0.500 | −0.462 | −0.344 | −0.221 | −0.152 | −0.018 | 0.062 | 0.248 |
| (0, 0, 0.333) | −0.194 | −0.103 | −0.018 | 0.055 | 0.233 | 0.334 | 0.373 | 0.517 |
| (0, 0.5, 0.167) | −0.233 | −0.157 | −0.019 | 0.166 | 0.242 | 0.283 | 0.448 | 0.687 |
| (0.5, 0.5, 0.167) | −0.548 | −0.317 | −0.204 | −0.078 | −0.019 | 0.096 | 0.121 | 0.277 |
| (0.5, −0.333, 0.333) | −0.537 | −0.491 | −0.423 | −0.227 | −0.020 | 0.173 | 0.252 | 0.276 |
| (0.333, −0.167, 0.333) | −0.274 | −0.200 | −0.052 | 0.020 | 0.056 | 0.135 | 0.176 | 0.297 |
| (0.167, −0.333, 0.333) | −0.212 | −0.085 | −0.021 | 0.101 | 0.269 | 0.309 | 0.523 | 0.645 |
| (0, 0.5, 0) | −0.304 | −0.121 | −0.022 | 0.063 | 0.112 | 0.192 | 0.374 | 0.479 |
| (0, 0, 0.5) | −0.091 | −0.032 | 0.024 | 0.192 | 0.342 | 0.416 | 0.572 | 0.593 |
| (0.333, 0.167, 0) | −0.709 | −0.514 | −0.427 | −0.301 | −0.186 | −0.124 | 0.025 | 0.057 |
| (0, 0, 0.167) | −0.147 | −0.105 | −0.026 | 0.038 | 0.190 | 0.229 | 0.345 | 0.417 |
| (0.167, 0, 0) | −0.407 | −0.355 | −0.272 | −0.203 | −0.143 | −0.027 | 0.101 | 0.280 |
| (−0.167, 0.167, 0.167) | −0.324 | −0.238 | −0.072 | 0.027 | 0.084 | 0.229 | 0.310 | 0.420 |
| (0, 0.333, 0.333) | −0.027 | 0.101 | 0.209 | 0.320 | 0.396 | 0.469 | 0.572 | 0.620 |
| (0, 0.5, 0.333) | −0.029 | 0.034 | 0.080 | 0.339 | 0.456 | 0.581 | 0.676 | 0.750 |
| (0.167, −0.167, 0.333) | −0.212 | −0.031 | 0.030 | 0.095 | 0.197 | 0.229 | 0.397 | 0.504 |
| (0.167, 0, 0.5) | −0.438 | −0.172 | 0.031 | 0.084 | 0.221 | 0.318 | 0.473 | 0.607 |
| (0.167, 0.333, 0.333) | −0.285 | −0.208 | −0.098 | 0.032 | 0.294 | 0.338 | 0.379 | 0.512 |
| (0.333, 0, 0.5) | −0.423 | −0.334 | −0.245 | −0.032 | 0.259 | 0.436 | 0.455 | 0.565 |
| (−0.167, 0.167, 0) | −0.389 | −0.174 | −0.034 | 0.041 | 0.115 | 0.184 | 0.288 | 0.318 |
| (0.333, 0, 0.167) | −0.595 | −0.550 | −0.320 | −0.227 | −0.034 | 0.106 | 0.226 | 0.382 |
| (0.5, 0, 0.333) | −0.518 | −0.438 | −0.120 | 0.034 | 0.184 | 0.286 | 0.425 | 0.502 |
| (0.5, 0.167, 0.333) | −0.470 | −0.407 | −0.263 | −0.166 | 0.034 | 0.208 | 0.336 | 0.471 |
| (−0.167, 0.167, 0.5) | −0.274 | −0.199 | −0.071 | 0.034 | 0.167 | 0.262 | 0.562 | 0.648 |
| (0, 0, 0) | −0.426 | −0.344 | −0.190 | −0.035 | 0.074 | 0.156 | 0.255 | 0.321 |
| (0.167, 0, 0.167) | −0.450 | −0.362 | −0.244 | −0.219 | −0.114 | −0.036 | 0.088 | 0.428 |
| (−0.333, 0.167, 0.5) | −0.323 | −0.176 | −0.104 | −0.054 | 0.036 | 0.176 | 0.255 | 0.454 |
| (0.167, 0.167, 0) | −0.481 | −0.362 | −0.295 | −0.170 | −0.117 | −0.037 | 0.060 | 0.180 |
| (−0.333, 0.5, 0.167) | −0.579 | −0.409 | −0.280 | −0.195 | 0.039 | 0.261 | 0.641 | 0.739 |
| (0.167, 0.167, 0.167) | −0.478 | −0.405 | −0.237 | −0.201 | −0.161 | −0.040 | 0.155 | 0.234 |
| (0.167, 0.5, 0.333) | −0.152 | 0.040 | 0.109 | 0.251 | 0.323 | 0.372 | 0.440 | 0.639 |
| (0.333, 0.167, 0.167) | −0.710 | −0.629 | −0.492 | −0.273 | −0.199 | −0.091 | −0.043 | 0.041 |
| (0.167, 0, 0.333) | −0.246 | −0.120 | −0.042 | 0.091 | 0.163 | 0.217 | 0.279 | 0.507 |
| (−0.167, 0.333, 0) | −0.460 | −0.331 | −0.167 | −0.090 | 0.043 | 0.247 | 0.397 | 0.576 |
| (0.5, 0.333, 0.167) | −0.815 | −0.528 | −0.389 | −0.084 | −0.043 | 0.207 | 0.300 | 0.393 |
| (−0.167, 0.333, 0.167) | −0.445 | −0.344 | −0.116 | 0.043 | 0.197 | 0.274 | 0.413 | 0.446 |
| (0.333, 0.5, 0) | −0.663 | −0.441 | −0.175 | −0.044 | 0.075 | 0.161 | 0.269 | 0.426 |
| (−0.333, −0.333, 0.167) | −0.499 | −0.327 | −0.163 | 0.045 | 0.124 | 0.281 | 0.498 | 0.560 |
| (0.5, 0.167, 0) | −0.577 | −0.555 | −0.479 | −0.283 | −0.192 | 0.048 | 0.179 | 0.290 |
| (−0.333, 0.167, 0) | −0.555 | −0.422 | −0.332 | −0.243 | −0.102 | 0.048 | 0.213 | 0.426 |
| (0.333, −0.167, 0.167) | −0.433 | −0.337 | −0.276 | −0.155 | −0.048 | 0.072 | 0.183 | 0.408 |
| (0.333, 0.167, 0.333) | −0.501 | −0.358 | −0.263 | −0.227 | −0.110 | 0.048 | 0.183 | 0.415 |
| (−0.333, 0, 0.333) | −0.436 | −0.360 | −0.193 | −0.090 | 0.049 | 0.099 | 0.209 | 0.341 |
| (0.167, 0.333, 0.167) | −0.452 | −0.345 | −0.231 | −0.057 | 0.051 | 0.137 | 0.320 | 0.418 |
| (0.167, 0.167, 0.5) | −0.232 | −0.154 | 0.051 | 0.232 | 0.338 | 0.499 | 0.563 | 0.670 |
| (−0.333, 0.167, 0.333) | −0.470 | −0.339 | −0.105 | −0.052 | 0.080 | 0.170 | 0.273 | 0.387 |
| (0, −0.333, 0.167) | −0.176 | 0.053 | 0.142 | 0.215 | 0.356 | 0.445 | 0.504 | 0.662 |
| (0.5, 0, 0.167) | −0.680 | −0.534 | −0.359 | −0.055 | 0.056 | 0.184 | 0.306 | 0.492 |
| (0, −0.167, 0.333) | −0.155 | −0.055 | 0.232 | 0.384 | 0.450 | 0.490 | 0.512 | 0.565 |
| (0.333, 0, 0) | −0.570 | −0.529 | −0.426 | −0.354 | −0.108 | −0.056 | 0.095 | 0.130 |
| (0.333, 0.5, 0.333) | −0.507 | −0.457 | −0.324 | −0.145 | −0.056 | 0.069 | 0.103 | 0.466 |
| (−0.167, 0.167, 0.333) | −0.336 | −0.240 | −0.076 | 0.059 | 0.227 | 0.297 | 0.415 | 0.549 |
| (0.333, −0.333, 0.167) | −0.478 | −0.323 | −0.295 | −0.186 | −0.075 | 0.060 | 0.241 | 0.343 |
| (0.167, 0.5, 0) | −0.463 | −0.381 | −0.220 | −0.063 | 0.067 | 0.198 | 0.403 | 0.617 |
| (0.5, 0.333, 0) | −0.626 | −0.539 | −0.309 | −0.200 | −0.139 | 0.064 | 0.315 | 0.437 |
| (−0.167, 0, 0.167) | −0.377 | −0.298 | −0.256 | −0.212 | −0.145 | −0.064 | 0.114 | 0.216 |
| (0.5, 0.333, 0.5) | −0.681 | −0.499 | −0.364 | −0.263 | −0.065 | 0.142 | 0.238 | 0.304 |
| (−0.167, 0.5, 0.333) | −0.287 | −0.148 | 0.068 | 0.105 | 0.252 | 0.490 | 0.625 | 0.718 |
| (0.333, −0.333, 0.333) | −0.488 | −0.369 | −0.337 | −0.105 | 0.069 | 0.218 | 0.305 | 0.450 |
| (0, −0.167, 0.167) | −0.070 | 0.084 | 0.196 | 0.268 | 0.338 | 0.418 | 0.449 | 0.581 |
| (0.167, 0.167, 0.333) | −0.371 | −0.206 | −0.119 | −0.072 | 0.143 | 0.197 | 0.409 | 0.452 |
| (0.333, 0.333, 0.5) | −0.483 | −0.342 | −0.100 | −0.073 | 0.170 | 0.255 | 0.509 | 0.645 |
| (0, 0.167, 0.167) | −0.335 | −0.173 | −0.108 | −0.084 | 0.075 | 0.208 | 0.244 | 0.309 |
| (0, −0.333, 0.333) | −0.084 | 0.112 | 0.250 | 0.298 | 0.361 | 0.525 | 0.732 | 0.839 |
| (−0.333, −0.333, 0.333) | −0.318 | −0.120 | 0.085 | 0.181 | 0.279 | 0.406 | 0.474 | 0.606 |
| (−0.333, 0.333, 0.333) | −0.494 | −0.421 | −0.335 | −0.087 | 0.104 | 0.244 | 0.320 | 0.381 |
| (0.167, 0.333, 0) | −0.519 | −0.442 | −0.217 | −0.113 | 0.089 | 0.338 | 0.424 | 0.540 |
| (0, 0.167, 0.333) | −0.162 | −0.095 | 0.144 | 0.201 | 0.280 | 0.333 | 0.396 | 0.477 |
| (0, 0.333, 0.5) | 0.100 | 0.133 | 0.338 | 0.523 | 0.598 | 0.666 | 0.691 | 0.792 |
| (0.5, 0, 0) | −0.675 | −0.525 | −0.444 | −0.380 | −0.126 | 0.108 | 0.131 | 0.305 |
| (0.333, 0.167, 0.5) | −0.399 | −0.355 | −0.160 | 0.109 | 0.191 | 0.333 | 0.500 | 0.580 |
| (−0.167, −0.167, 0.167) | −0.432 | −0.373 | −0.319 | −0.222 | −0.112 | 0.255 | 0.384 | 0.509 |
| (−0.333, 0.333, 0.5) | −0.427 | −0.324 | −0.234 | −0.113 | 0.210 | 0.273 | 0.321 | 0.518 |
| (0.5, 0.5, 0.5) | −0.798 | −0.755 | −0.536 | −0.518 | −0.290 | −0.114 | 0.305 | 0.347 |
| (−0.333, 0.333, 0.167) | −0.562 | −0.468 | −0.315 | −0.215 | −0.161 | 0.121 | 0.488 | 0.625 |
| (−0.167, 0.5, 0.167) | −0.575 | −0.490 | −0.351 | −0.124 | 0.166 | 0.486 | 0.631 | 0.827 |
| (0.5, 0.167, 0.167) | −0.604 | −0.461 | −0.314 | −0.186 | −0.137 | 0.128 | 0.188 | 0.357 |
| (−0.167, 0.333, 0.5) | −0.278 | −0.146 | 0.153 | 0.299 | 0.404 | 0.501 | 0.733 | 0.798 |
| (0.5, 0.5, 0) | −0.551 | −0.387 | −0.332 | −0.268 | 0.211 | 0.326 | 0.414 | 0.465 |
| (0, 0.5, 0.5) | 0.246 | 0.329 | 0.435 | 0.566 | 0.606 | 0.673 | 0.724 | 0.734 |

For the density VASP printed:

```
       N       E                     dE             d eps       ncg     rms          rms(c)
DAV:   1    -0.223886577895E+04   -0.22389E+04   -0.28777E+01 51060   0.393E+01    0.222E+01
DAV:   2    -0.223745192170E+04    0.14139E+01   -0.71845E+00 52455   0.272E+01    0.157E+01
DAV:   3    -0.223748320836E+04   -0.31287E-01   -0.14269E+00 53055   0.105E+01    0.662E+00
DAV:   4    -0.223750029367E+04   -0.17085E-01   -0.47975E-01 52920   0.610E+00    0.154E+00
DAV:   5    -0.223748883404E+04    0.11460E-01   -0.86657E-02 53970   0.257E+00    0.774E-01
DAV:   6    -0.223749052071E+04   -0.16867E-02   -0.23291E-02 55725   0.126E+00    0.320E-01
DAV:   7    -0.223749050872E+04    0.11992E-04   -0.40464E-03 39165   0.704E-01    0.183E-01
DAV:   8    -0.223749049995E+04    0.87732E-05   -0.84232E-04 22830   0.321E-01    0.977E-02
DAV:   9    -0.223749046425E+04    0.35694E-04   -0.25462E-04 19200   0.128E-01    0.192E-02
DAV:  10    -0.223749046621E+04   -0.19529E-05   -0.11088E-04 17175   0.966E-02
   1 F= -.22374905E+04 E0= -.22374486E+04  d E =-.837883E-01
```

### The Fermi surface

Counting the electrons on the fine mesh at 300 K puts the Fermi level −24 meV from VASP's. The sheets are:

| Band | Share of the zone filled | States per eV and cell | Speed (10⁶ m/s) | Width (eV) |
| --- | --- | --- | --- | --- |
| 499 | 0.971 | 0.603 | 0.49 | 1.06 |
| 500 | 0.894 | 1.63 | 0.49 | 1.08 |
| 501 | 0.744 | 2.94 | 0.43 | 0.97 |
| 502 | 0.549 | 4.23 | 0.39 | 1.08 |
| 503 | 0.263 | 3.72 | 0.40 | 0.92 |
| 504 | 0.068 | 1.61 | 0.40 | 0.80 |
| 505 | 0.011 | 0.522 | 0.30 | 0.79 |

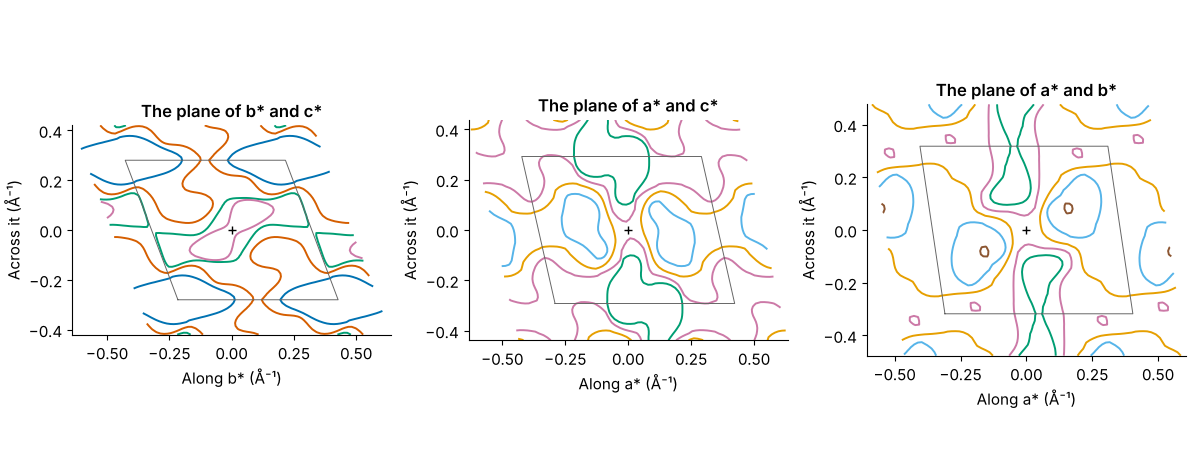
The Fermi surface of Na4Tl2Zn12Ag3Hg3Au36 (S1779), cut by three planes through Γ, which the cross marks. The grey outline is one cell of the reciprocal lattice, whose a*, b* and c* lie along the Cartesian directions (0.94, −0.24, −0.22), (0.00, 0.94, −0.35) and (0.00, 0.00, 1.00). Colours tell the bands apart.

### Conduction

With one time τ between collisions, σ/τ = e² ∑ vv (−∂f/∂E) over a unit volume. At 300 K, in 10¹⁹ S/(m s), it is:

```
   18.437     0.127     1.096
    0.127    10.333     1.404
    1.096     1.404    12.451
```

Each principal value gives a plasma energy ħ√(σ/τε₀). With one free path λ instead, σ/λ is the same sum with each term over its speed. In 10¹⁴ S/m² it is:

```
    3.950    -0.014     0.194
   -0.014     2.478     0.287
    0.194     0.287     2.775
```

7 bands cross the Fermi level, with 0.26 states per eV and atom and a root mean square speed of 0.41×10⁶ m/s. The unscreened plasma energies along the principal axes are 2.2, 2.5 and 3.0 eV. The product of the resistivity and the free path is 33×10⁻¹⁶ Ω m², the inverse of the mean σ/λ, which is for grains side by side.

| T (K) | Fermi level (meV) | States per eV and atom | σ/τ (S/(m s)) | σ/τ on the coarser mesh | S (μV/K) | S on the coarser mesh |
| --- | --- | --- | --- | --- | --- | --- |
| 300 | −24 | 0.257 | 1.37×10²⁰ | 7.90×10¹⁹ | −1.0 | +2.8 |
| 600 | −25 | 0.257 | 1.38×10²⁰ | 7.98×10¹⁹ | −1.4 | +5.3 |
| 900 | −25 | 0.257 | 1.37×10²⁰ | 7.99×10¹⁹ | −2.2 | +7.4 |

### Limits

The cell has an odd number of electrons, so without spin polarisation it must come out as a metal. A doubled cell or magnetic order may open a gap, and this calculation tried neither. Two bands touch within 0.1 eV of the Fermi level. The Fourier series rounds that crossing, which tends to make the density of states too high and the speeds too low. Spin–orbit coupling, which is strong on Au, Hg and Tl, may split bands and reshape the sheets. A mesh twice as coarse, on the same density, changes the mean σ/τ by 43%, and a Fourier series smooths the places where bands cross. Spin–orbit coupling is left out. The time between collisions wasn't calculated, since that needs the coupling to phonons, so no resistivity is predicted. One time for all carriers often gives a metal's Seebeck coefficient the wrong sign.
